# Simulated properties of MnVFeCl8, polymorph S30

The nominal charges in MnVFeCl8 are Mn +2, V +4, Fe +2 and Cl -1. A structure search gave the polymorphs and their orderings their names. “The learned potential” is the interatomic potential of that search. Our DFT code, like VASP, is a plane-wave DFT code. r²SCAN+EpsX is a hybrid whose share of exact exchange is set by the crystal's calculated ε∞. These logs supplement a report on the compound, whose other calculations supply the inputs that aren't derived here.

S30, an ordered state, as relaxed in r²SCAN+rVV10 with no U, in fractional coordinates:
P1; a 6.164, b 12.802, c 14.167, α 65.0, β 89.9, γ 84.9
Mn 0.227 0.491 0.044
Mn 0.724 0.490 0.905
Mn 0.807 0.990 0.107
Mn 0.305 0.990 0.968
V 0.229 0.491 0.780
V 0.222 0.487 0.536
V 0.809 0.992 0.843
V 0.799 0.989 0.599
Fe 0.726 0.489 0.169
Fe 0.728 0.485 0.414
Fe 0.305 0.991 0.232
Fe 0.305 0.986 0.477
Cl 0.599 0.371 0.333
Cl 0.396 0.609 0.115
Cl 0.556 0.370 0.834
Cl 0.472 0.105 0.805
Cl 0.064 0.370 0.464
Cl 0.107 0.370 0.701
Cl 0.850 0.607 0.244
Cl 0.635 0.872 0.268
Cl 0.565 0.370 0.571
Cl 0.391 0.604 0.379
Cl 0.089 0.371 0.949
Cl 0.945 0.111 0.922
Cl 0.353 0.604 0.617
Cl 0.893 0.607 0.480
Cl 0.863 0.608 0.995
Cl 0.167 0.869 0.152
Cl 0.177 0.872 0.396
Cl 0.976 0.109 0.177
Cl 0.136 0.871 0.897
Cl 0.891 0.604 0.741
Cl 0.641 0.870 0.528
Cl 0.686 0.872 0.764
Cl 0.429 0.108 0.307
Cl 0.055 0.371 0.205
Cl 0.142 0.871 0.633
Cl 0.968 0.106 0.441
Cl 0.670 0.872 0.013
Cl 0.363 0.611 0.859
Cl 0.931 0.106 0.679
Cl 0.469 0.107 0.543
Cl 0.445 0.110 0.059
Cl 0.586 0.369 0.088
Mn has 6 Cl at 2.44–2.61 Å; V has 6 Cl at 2.32–2.45 Å; Fe has 6 Cl at 2.34–2.49 Å.
By those neighbours, the Mn polyhedra share edges with one another and form chains; the V polyhedra share edges with one another and form isolated groups; the Fe polyhedra share edges with one another and form isolated groups. All the bonds between cations and anions together form sheets.

A calculation below may use another cell or other axes, or relax the structure again.

## Magnetism of MnVFeCl8, polymorph S30

These runs look for the magnetic ground state. They fix a Hubbard U, try several fillings of the open shells, and go on to compare spin orders where there are any to compare.

Starting structure, polymorph S30, as r²SCAN+rVV10 relaxed it
atoms  volume (Å³ an atom)
44     22.918

Our DFT code, linear response in r²SCAN+U, polymorph S30, in a first state, with U in = Fe 4.0 eV, Mn 4.0 eV, V 4.0 eV, cell repeated 2×1×1
Crystal: 88 atoms, lattice volume = 2016.756 Å³
V (atom 32 and its equivalents): n₀ = 3.2811, χ₀ = -0.2880 eV⁻¹, χ = -0.1311 eV⁻¹, U = 4.158 eV
V (atom 33 and its equivalents): n₀ = 3.2719, χ₀ = -0.2878 eV⁻¹, χ = -0.1315 eV⁻¹, U = 4.132 eV
V (atom 34 and its equivalents): n₀ = 3.2812, χ₀ = -0.2881 eV⁻¹, χ = -0.1311 eV⁻¹, U = 4.159 eV
V (atom 35 and its equivalents): n₀ = 3.2700, χ₀ = -0.2876 eV⁻¹, χ = -0.1314 eV⁻¹, U = 4.131 eV
Mn (atom 36 and its equivalents): n₀ = 5.2143, χ₀ = -0.0486 eV⁻¹, χ = -0.0429 eV⁻¹, U = 2.728 eV
Mn (atom 37 and its equivalents): n₀ = 5.2156, χ₀ = -0.0494 eV⁻¹, χ = -0.0433 eV⁻¹, U = 2.815 eV
Mn (atom 38 and its equivalents): n₀ = 5.2152, χ₀ = -0.0488 eV⁻¹, χ = -0.0431 eV⁻¹, U = 2.731 eV
Mn (atom 39 and its equivalents): n₀ = 5.2147, χ₀ = -0.0492 eV⁻¹, χ = -0.0432 eV⁻¹, U = 2.806 eV
Fe (atom 40 and its equivalents): n₀ = 5.8395, χ₀ = -0.2479 eV⁻¹, χ = -0.1249 eV⁻¹, U = 3.970 eV
Fe (atom 41 and its equivalents): n₀ = 5.8381, χ₀ = -0.2503 eV⁻¹, χ = -0.1254 eV⁻¹, U = 3.982 eV
Fe (atom 42 and its equivalents): n₀ = 5.8392, χ₀ = -0.2480 eV⁻¹, χ = -0.1250 eV⁻¹, U = 3.969 eV
Fe (atom 43 and its equivalents): n₀ = 5.8391, χ₀ = -0.2495 eV⁻¹, χ = -0.1252 eV⁻¹, U = 3.980 eV

Our DFT code, linear response in r²SCAN+U, polymorph S30, in the lowest state of the search below, with U in = Fe 3.98 eV, Mn 2.77 eV, V 4.14 eV, cell repeated 2×1×1
Crystal: 88 atoms, lattice volume = 2016.756 Å³
V (atom 32 and its equivalents): n₀ = 3.2757, χ₀ = -0.2867 eV⁻¹, χ = -0.1308 eV⁻¹, U = 4.157 eV
V (atom 33 and its equivalents): n₀ = 3.2663, χ₀ = -0.2859 eV⁻¹, χ = -0.1311 eV⁻¹, U = 4.130 eV
V (atom 34 and its equivalents): n₀ = 3.2757, χ₀ = -0.2868 eV⁻¹, χ = -0.1308 eV⁻¹, U = 4.158 eV
V (atom 35 and its equivalents): n₀ = 3.2644, χ₀ = -0.2857 eV⁻¹, χ = -0.1311 eV⁻¹, U = 4.129 eV
Mn (atom 36 and its equivalents): n₀ = 5.2383, χ₀ = -0.0566 eV⁻¹, χ = -0.0487 eV⁻¹, U = 2.881 eV
Mn (atom 37 and its equivalents): n₀ = 5.2395, χ₀ = -0.0576 eV⁻¹, χ = -0.0492 eV⁻¹, U = 2.982 eV
Mn (atom 38 and its equivalents): n₀ = 5.2393, χ₀ = -0.0569 eV⁻¹, χ = -0.0488 eV⁻¹, U = 2.886 eV
Mn (atom 39 and its equivalents): n₀ = 5.2385, χ₀ = -0.0574 eV⁻¹, χ = -0.0490 eV⁻¹, U = 2.971 eV
Fe (atom 40 and its equivalents): n₀ = 5.8400, χ₀ = -0.2482 eV⁻¹, χ = -0.1250 eV⁻¹, U = 3.970 eV
Fe (atom 41 and its equivalents): n₀ = 5.8387, χ₀ = -0.2506 eV⁻¹, χ = -0.1254 eV⁻¹, U = 3.983 eV
Fe (atom 42 and its equivalents): n₀ = 5.8397, χ₀ = -0.2482 eV⁻¹, χ = -0.1250 eV⁻¹, U = 3.969 eV
Fe (atom 43 and its equivalents): n₀ = 5.8397, χ₀ = -0.2498 eV⁻¹, χ = -0.1252 eV⁻¹, U = 3.982 eV

U by element, polymorph S30. The U used comes from the state before the last search, as the mean over that element's sites, and the last column is how far it moves when recalculated in that search's lowest state
element  U used (eV)  from             change (eV)
Fe       3.98         linear response  0.0
Mn       2.77         linear response  0.16
V        4.14         linear response  0.0

Occupation-matrix control in r²SCAN+U, polymorph S30, V with 2 electrons: 12 of 12 starts converged (the shell has 10 high-spin fillings), and the lowest 10 are listed
start               above lowest (eV an ion)  gap (eV)  moments (μB)
↑ z2 yz, ↓ none     0.0000                    1.92      Cl |m| 0.00 to 0.20 V |m| 1.79 to 1.80 Mn |m| 4.45 to 4.45 Fe |m| 4.08 to 4.09
↑ x2-y2 xy, ↓ none  0.0000                    1.92      Cl |m| 0.00 to 0.20 V |m| 1.79 to 1.80 Mn |m| 4.45 to 4.45 Fe |m| 4.08 to 4.09
↑ z2 x2-y2, ↓ none  0.0000                    1.92      Cl |m| 0.00 to 0.20 V |m| 1.79 to 1.80 Mn |m| 4.45 to 4.45 Fe |m| 4.08 to 4.09
↑ xz yz, ↓ none     0.0001                    1.92      Cl |m| 0.00 to 0.20 V |m| 1.79 to 1.80 Mn |m| 4.45 to 4.45 Fe |m| 4.08 to 4.09
↑ xz xy, ↓ none     0.0765                    1.96      Cl |m| 0.00 to 0.20 V |m| 1.78 to 1.79 Mn |m| 4.45 to 4.45 Fe |m| 4.08 to 4.09
↑ yz xy, ↓ none     0.1753                    1.59      Cl |m| 0.01 to 0.20 V |m| 1.78 to 1.78 Mn |m| 4.45 to 4.45 Fe |m| 4.08 to 4.09
↑ yz, ↓ yz          0.6431                    1.92      Cl |m| 0.00 to 0.20 V |m| 0.00 to 0.01 Mn |m| 4.45 to 4.45 Fe |m| 4.08 to 4.09
↑ xz, ↓ xz          0.6431                    1.92      Cl |m| 0.00 to 0.20 V |m| 0.00 to 0.01 Mn |m| 4.45 to 4.45 Fe |m| 4.08 to 4.09
↑ z2 xy, ↓ none     1.3936                    1.25      Cl |m| 0.02 to 0.21 V |m| 1.69 to 1.71 Mn |m| 4.45 to 4.45 Fe |m| 4.08 to 4.09
↑ yz x2-y2, ↓ none  1.4282                    1.24      Cl |m| 0.00 to 0.20 V |m| 1.69 to 1.73 Mn |m| 4.45 to 4.45 Fe |m| 4.08 to 4.09

Occupation-matrix control in r²SCAN+U, polymorph S30, Mn with 5 electrons: 5 of 5 starts converged (the shell has 1 high-spin filling), and the lowest 5 are listed
start                        above lowest (eV an ion)  gap (eV)  moments (μB)
↑ z2 xz yz x2-y2 xy, ↓ none  0.0000                    1.91      Cl |m| 0.00 to 0.20 V |m| 1.79 to 1.80 Mn |m| 4.45 to 4.45 Fe |m| 4.08 to 4.09
↑ xz yz xy, ↓ xz xy          2.3313                    1.77      Cl |m| 0.00 to 0.20 V |m| 1.79 to 1.80 Mn |m| 0.93 to 0.93 Fe |m| 4.08 to 4.09
↑ xz yz x2-y2 xy, ↓ xz       2.3582                    0.97      Cl |m| 0.01 to 0.20 V |m| 1.79 to 1.80 Mn |m| 2.77 to 2.79 Fe |m| 4.07 to 4.09
↑ xz yz x2-y2 xy, ↓ yz       2.3594                    0.97      Cl |m| 0.01 to 0.21 V |m| 1.79 to 1.80 Mn |m| 2.77 to 2.79 Fe |m| 4.08 to 4.09
↑ xz yz xy, ↓ xz yz          3.4052                    1.41      Cl |m| 0.01 to 0.20 V |m| 1.79 to 1.80 Mn |m| 0.93 to 0.95 Fe |m| 4.08 to 4.09

Occupation-matrix control in r²SCAN+U, polymorph S30, Fe with 6 electrons: 9 of 9 starts converged (the shell has 5 high-spin fillings), and the lowest 9 are listed
start                         above lowest (eV an ion)  gap (eV)  moments (μB)
↑ z2 xz yz x2-y2 xy, ↓ x2-y2  0.0000                    1.91      Cl |m| 0.00 to 0.20 V |m| 1.79 to 1.80 Mn |m| 4.45 to 4.45 Fe |m| 4.08 to 4.09
↑ z2 xz yz x2-y2 xy, ↓ z2     0.0000                    1.91      Cl |m| 0.00 to 0.20 V |m| 1.79 to 1.80 Mn |m| 4.45 to 4.45 Fe |m| 4.08 to 4.09
↑ z2 xz yz x2-y2 xy, ↓ xz     0.8206                    0.11      Cl |m| 0.00 to 0.14 V |m| 1.80 to 1.80 Mn |m| 4.42 to 4.43 Fe |m| 3.28 to 3.29
↑ z2 xz yz x2-y2 xy, ↓ xy     0.8324                    0.02      Cl |m| 0.00 to 0.15 V |m| 1.79 to 1.80 Mn |m| 4.40 to 4.42 Fe |m| 3.29 to 3.37
↑ z2 xz yz x2-y2 xy, ↓ yz     0.8391                    0.03      Cl |m| 0.00 to 0.14 V |m| 1.79 to 1.80 Mn |m| 4.41 to 4.43 Fe |m| 3.29 to 3.30
↑ yz x2-y2 xy, ↓ yz x2-y2 xy  1.2149                    0.08      Cl |m| 0.00 to 0.15 V |m| 1.78 to 1.80 Mn |m| 4.43 to 4.44 Fe |m| 1.27 to 3.30
↑ xz yz x2-y2 xy, ↓ xz yz     1.5382                    1.02      Cl |m| 0.00 to 0.13 V |m| 1.79 to 1.80 Mn |m| 4.44 to 4.45 Fe |m| 1.33 to 1.35
↑ xz yz xy, ↓ xz yz xy        1.5525                    1.07      Cl |m| 0.00 to 0.12 V |m| 1.78 to 1.80 Mn |m| 4.45 to 4.45 Fe |m| 1.26 to 1.28
↑ xz yz x2-y2 xy, ↓ yz xy     1.8493                    0.75      Cl |m| 0.00 to 0.15 V |m| 1.80 to 1.80 Mn |m| 4.44 to 4.45 Fe |m| 1.39 to 1.41

U-ramping in r²SCAN+U, polymorph S30
share of U  E (eV)        gap (eV)
0           -79962.57527  0.196
0.1         -79960.85268  0.452
0.2         -79959.16036  0.678
0.4         -79955.85854  1.059
0.6         -79952.66031  1.392
0.8         -79949.56025  1.693
1           -79946.55423  1.912

The routes to the ground state at that U, polymorph S30. Each is named for its start, which the run is free to leave. The fillings tried have the nominal charge's count of electrons, or one within an electron of it. Where none of them beat the state that the search began with, an element's lowest filling is that state's
route                          E (eV)        gap (eV)  moments (μB)
lowest of all                  -79946.62414  2.018     Cl |m| 0.00 to 0.20 V -1.80,-1.79,+1.80,+1.80 Mn -4.45,-4.44,+4.45,+4.45 Fe +4.07,+4.08,-4.08,-4.08
each element's lowest filling  -79946.55435  1.917     Cl |m| 0.00 to 0.20 V +1.80,+1.79,+1.80,+1.79 Mn +4.45,+4.45,+4.45,+4.45 Fe +4.08,+4.09,+4.09,+4.09
Our code's search              -79946.62414  2.018     Cl |m| 0.00 to 0.20 V -1.80,-1.79,+1.80,+1.80 Mn -4.45,-4.44,+4.45,+4.45 Fe +4.07,+4.08,-4.08,-4.08
U-ramping                      -79946.55423  1.912     Cl |m| 0.00 to 0.20 V +1.80,+1.79,+1.80,+1.79 Mn +4.45,+4.45,+4.45,+4.45 Fe +4.08,+4.09,+4.09,+4.09

Unlike fillings after relaxation of the cell and atoms in r²SCAN+U+D4, polymorph S30. The spin orders are calculated on filling 2
state      atoms  volume (Å³ an atom)  space group  E (eV)        gap (eV)  moments (μB)
filling 1  44     23.901               P1           -79950.7815   1.997     Cl |m| 0.00 to 0.20 V +1.83,+1.82,+1.83,+1.82 Mn +4.48,+4.47,+4.47,+4.48 Fe +4.10,+4.11,+4.10,+4.10
filling 2  44     23.895               P1           -79950.78324  2.003     Cl |m| 0.00 to 0.20 V +1.83,+1.81,+1.83,+1.81 Mn +4.48,+4.47,+4.47,+4.48 Fe +4.10,+4.11,+4.10,+4.11
filling 3  44     23.811               P1           -79948.17089  1.998     Cl |m| 0.00 to 0.20 V +0.01,-0.00,+0.01,-0.00 Mn +4.47,+4.47,+4.47,+4.47 Fe +4.10,+4.10,+4.10,+4.10

The same in HSE06+D4, polymorph S30
state      E (eV)        gap (eV)  moments (μB)
filling 2  -79786.18474  2.21      Cl |m| 0.01 to 0.21 V +1.77,+1.76,+1.77,+1.76 Mn +4.46,+4.46,+4.46,+4.46 Fe +4.11,+4.12,+4.11,+4.12
filling 3  -79784.10798  2.11      Cl |m| 0.00 to 0.21 V +0.01,+0.00,+0.01,+0.00 Mn +4.46,+4.45,+4.46,+4.46 Fe +4.11,+4.11,+4.11,+4.11

The primitive cell to which the supercells and wavevectors below refer, and its spins, polymorph S30
a =   6.2564   0.0188   0.0000  (Å; length 6.256)
b =   1.1472  12.9767   0.0058  (Å; length 13.027)
c =   0.0405   6.0573  12.9560  (Å; length 14.302)
element  fractional position   moment (μB)
V        0.2275 0.4896 0.7805  +1.83
V        0.2228 0.4865 0.5352  +1.81
V        0.8107 0.9914 0.8432  +1.83
V        0.8030 0.9878 0.5980  +1.81
Mn       0.2253 0.4916 0.0445  +4.47
Mn       0.7223 0.4906 0.9037  +4.47
Mn       0.8090 0.9917 0.1081  +4.47
Mn       0.3063 0.9908 0.9674  +4.48
Fe       0.7247 0.4896 0.1680  +4.10
Fe       0.7271 0.4865 0.4132  +4.11
Fe       0.3072 0.9907 0.2310  +4.10
Fe       0.3074 0.9874 0.4761  +4.11

Collinear spin orders in r²SCAN+U, polymorph S30: the lowest 14 of 33, each against parallel spins in its own supercell (rows of the matrix on the primitive cell)
supercell    spins                     above parallel (meV a primitive cell)  gap (eV)
100/010/001  uuuuuuuudddd              -53.101                                2.03
100/010/001  uudduudddduu              -52.689                                2.10
100/010/001  uudddddddduu              -38.642                                2.04
100/010/001  uuuuududuudd              -21.466                                2.08
100/010/001  uddudduuuudd              -16.384                                2.10
100/010/001  uuuudddddddd              -14.735                                2.03
100/010/001  udduuudduudd              -13.720                                2.08
101/011/002  dddduuuuuuduuduuddddddud  -9.965                                 2.07
100/010/001  uudddddduudd              -8.880                                 2.04
100/010/001  uduuddduuuuu              -8.147                                 2.04
100/010/001  uuuuddddudud              -7.888                                 2.04
100/010/001  ududududuuuu              -7.477                                 2.07
100/010/001  uuddduuduudd              -6.791                                 2.10
100/010/001  uuddduuuddud              -6.297                                 2.08

The order that is called the lowest from here on, polymorph S30
uuuuuuuudddd in 100/010/001

Heisenberg fit, E = −Σ J s·s′ over pairs of unit spins within 7.0 Å, polymorph S30: 33 orders, rms energy 21.326 meV, rms miss of an order that is left out 3.282 meV
pair   distance (Å)  pairs a cell  J (meV)         error (meV)
Fe–Fe  3.49–3.49     2             5.919           0.250
Fe–Fe  6.26–6.27     5             not determined
Fe–Fe  6.85–6.94     6             -0.218          0.089
Fe–Mn  3.58–3.77     6             -1.250          0.099
Fe–Mn  5.89–5.89     1             not determined
Fe–Mn  6.09–6.24     6             -0.181          0.110
Fe–Mn  6.30–6.30     1             not determined
Fe–Mn  6.83–6.95     4             -0.029          0.108
Fe–V   3.56–3.60     4             -3.295          0.115
Fe–V   5.86–5.86     1             0.065           0.302
Fe–V   6.09–6.29     12            -0.285          0.072
Fe–V   6.36–6.37     4             -0.161          0.103
Fe–V   6.75–6.93     4             not determined
Mn–Mn  3.70–3.75     4             0.249           0.118
Mn–Mn  5.87–5.87     1             -0.046          0.291
Mn–Mn  6.19–6.26     5             -0.413          0.192
Mn–Mn  6.87–6.94     4             0.027           0.098
Mn–V   3.57–3.61     4             0.819           0.116
Mn–V   3.79–3.79     2             1.623           0.207
Mn–V   5.86–5.86     1             -0.094          0.294
Mn–V   6.13–6.29     7             0.143           0.106
Mn–V   6.77–6.94     4             not determined
Mn–V   6.98–6.99     2             not determined
V–V    3.53–3.53     2             5.062           0.220
V–V    6.21–6.26     5             0.062           0.181
V–V    6.81–6.93     6             -0.109          0.089

Our DFT code, HSE06, polymorph S30, the lowest order, run in supercell 100/010/001
Crystal: 44 atoms, lattice volume = 1051.362 Å³
Magnetization: 8.0000 μB (204.0000 up, 196.0000 down)
Absolute magnetization: 47.9041 μB (∫|ρ↑−ρ↓|, with the PAW one-centre terms)
E sigma→0 (E₀):  -79777.497330 eV

Our DFT code, HSE06, polymorph S30, a rival (uudduudddduu in 100/010/001), run in supercell 100/010/001
Crystal: 44 atoms, lattice volume = 1051.362 Å³
Magnetization: 0.0000 μB (200.0000 up, 200.0000 down)
Absolute magnetization: 47.8817 μB (∫|ρ↑−ρ↓|, with the PAW one-centre terms)
E sigma→0 (E₀):  -79777.497287 eV

That rival above the lowest order, polymorph S30. It is the closest among the orders that fit one supercell with the lowest, kept their moments before the hybrid and differ from it in the fitted pairs' alignments. The hybrid's difference is rounded to a hundredth of a meV
functional  meV a primitive cell
r²SCAN+U    0.412
HSE06       0.040

Classical Monte Carlo on the fitted couplings, without anisotropy, polymorph S30. Those that aren't determined keep the damped fit's own values. The order parameter m is the root of the spins' share in their strongest wavevector, and the other columns are the largest cell's. χ is from the net moment's mean square with nothing subtracted, so in a cell with a net moment it grows with the cell
T (K)  m, 288 spins  m, 1536 spins  m, 4320 spins  C (k_B a spin)  χ (μB/T a spin)  net moment / saturation  wavevector
6.4    0.862         0.849          0.845          1.13            0.139            0.008                    0 0.5 0
8.5    0.816         0.800          0.791          1.05            0.129            0.009                    0 0.5 0
10.5   0.768         0.747          0.744          1.18            0.122            0.010                    0 0.5 0
13.9   0.696         0.658          0.649          1.28            0.0953           0.010                    0 0.5 0
18.5   0.550         0.508          0.480          1.46            0.082            0.010                    0 0.5 0
22.9   0.405         0.228          0.153          0.95            0.0829           0.012                    0 0.333 0
30.4   0.335         0.171          0.107          0.49            0.0732           0.013                    0 0.333 0
40.3   0.328         0.157          0.098          0.36            0.0604           0.013                    0.1 0.333 0
50     0.327         0.153          0.095          0.24            0.0491           0.013                    0 0 0.167

Peaks in that Monte Carlo, polymorph S30
spins  peak of m's variance (K)  maximum of smoothed C (K)  its height (k_B a spin)
288    20.5                      21.3                       1.45
1536   21.26                     21.3                       1.36
4320   21.29                     18.5                       1.35
peak of m's variance for 8 sets of couplings drawn from the fit's errors, each cooled through half as many temperatures, 288 spins (K): 18.57, 23.57, 15.77, 18.68, 7.98, 17.34, 19.73, 22.23
their standard deviation (K): 4.76
m at the lowest temperature (1.17 K), from the smallest cell to the largest: 0.973, 0.972, 0.971
the largest cell's strongest wavevector at the 45 temperatures below the peak: 0 0.5 0 at 45
its highest m there: 0.971

The lowest order after its own relaxation in r²SCAN+U+D4, polymorph S30
state         atoms  volume (Å³ an atom)  space group  E (eV)        gap (eV)  moments (μB)
lowest order  44     23.897               P1           -79950.83873  2.013     Cl |m| 0.00 to 0.20 V +1.83,+1.82,+1.83,+1.82 Mn +4.47,+4.47,+4.46,+4.47 Fe -4.09,-4.10,-4.09,-4.10



Our DFT code, the lowest of the runs with spin–orbit coupling, polymorph S30. Fully relativistic potentials give this energy a zero of its own.
r²SCAN+U gives a shell that isn't half full too little orbital moment, in an f shell by several times, so its orbital and total moments here are unreliable
Magnetization: |M| = 8.0011 μB,  M = (+3.4528, +6.4881, -3.1623) μB
E sigma→0 (E₀):  -79922.588384 eV
--- Hubbard shell moments (per corrected site; Tr N in electrons; μ in μ_B) ---
  shell 0 (V): Tr N=3.2432  μ_S=(+0.9102, +1.7104, -0.8336)  μ_L=(-0.0067, -0.0135, +0.0197)  μ=(+0.9035, +1.6969, -0.8140)
  shell 1 (V): Tr N=3.2255  μ_S=(+0.9001, +1.6913, -0.8243)  μ_L=(-0.0143, -0.0269, +0.0198)  μ=(+0.8858, +1.6644, -0.8044)
  shell 2 (V): Tr N=3.2433  μ_S=(+0.9103, +1.7106, -0.8337)  μ_L=(-0.0066, -0.0135, +0.0196)  μ=(+0.9037, +1.6971, -0.8141)
  shell 3 (V): Tr N=3.2240  μ_S=(+0.9003, +1.6918, -0.8245)  μ_L=(-0.0142, -0.0268, +0.0200)  μ=(+0.8861, +1.6650, -0.8045)
  shell 4 (Mn): Tr N=5.2240  μ_S=(+2.0464, +3.8458, -1.8743)  μ_L=(+0.0007, +0.0019, -0.0009)  μ=(+2.0471, +3.8477, -1.8752)
  (the other shells' lines are left out)

Our DFT code, high-frequency dielectric tensor by linear response in HSE06, polymorph S30, and the hybrid's share of exact exchange
  3.763   -0.079    0.017
 -0.079    3.075    0.297
  0.017    0.297    3.668
3 / trace = 3 / 10.506 = 0.286
Our DFT code warned that the k-mesh looks too coarse for this response.

On the structure relaxed in r2SCAN+EpsX+D4, polymorph S30 (44 atoms, P1, 23.28 Å³ an atom). The gaps are between the points of a coarse k-mesh, and so are upper limits
method and order                E (eV)        gap (eV)  net moment (μB)  moments (μB)
r2SCAN+EpsX+D4, lowest order    -79947.38351  3.985     8.0              Cl |m| 0.01 to 0.19 V +1.76,+1.77,+1.76,+1.77 Mn +4.48,+4.49,+4.48,+4.50 Fe -4.19,-4.19,-4.19,-4.19
r2SCAN+EpsX+D4, parallel spins  -79947.32973  3.948     48.0             Cl |m| 0.00 to 0.20 V +1.76,+1.76,+1.76,+1.76 Mn +4.49,+4.50,+4.48,+4.50 Fe +4.19,+4.20,+4.19,+4.20
HSE06+D4, lowest order          -79786.52961  2.221     8.0              Cl |m| 0.01 to 0.21 V +1.74,+1.74,+1.74,+1.74 Mn +4.43,+4.44,+4.43,+4.44 Fe -4.08,-4.09,-4.08,-4.09

The lowest order's own cell after that relaxation, and its moments over 0.3 μB, polymorph S30
a =   6.2021   0.0025  -0.0104  (Å; length 6.202)
b =   1.1037  12.8498  -0.0296  (Å; length 12.897)
c =   0.0031   5.9658  12.8404  (Å; length 14.159)
element  fractional position   moment (μB)
V        0.2260 0.4892 0.7803  +1.76
V        0.2250 0.4876 0.5346  +1.77
V        0.8070 0.9906 0.8428  +1.76
V        0.8034 0.9883 0.5972  +1.77
Mn       0.2265 0.4900 0.0453  +4.48
Mn       0.7248 0.4896 0.9035  +4.49
Mn       0.8079 0.9901 0.1085  +4.48
Mn       0.3066 0.9896 0.9668  +4.50
Fe       0.7267 0.4899 0.1696  -4.19
Fe       0.7256 0.4877 0.4148  -4.19
Fe       0.3072 0.9910 0.2321  -4.19
Fe       0.3042 0.9882 0.4773  -4.19

### Limits

An order is the lowest only among the collinear ones that were tried, and on the one state of the open shells that they started from. Any temperature is for classical spins with fitted couplings. For an open f shell that isn't half filled, those leave out the shell's large anisotropy, and the temperature is no prediction.

## Charges and bonding of MnVFeCl8 in polymorph S30

It is one ordered structure, in space group P1.

Bader's analysis divides space at the surfaces across which the electron density has no gradient, so that each nucleus has a basin. The basins were found in the density of all electrons, rebuilt from the projector-augmented waves, with the weights of Yu and Trinkle in critic2. The smooth valence density was then added up in them, since a grid can't resolve the cusps at the nuclei.

The cell has 44 atoms, and these vectors in Å, which fix the axes x, y and z and all fractional coordinates: a₁ = (6.1642, 0.0132, -0.0033); a₂ = (1.1193, 12.7527, 0.0289); a₃ = (0.0280, 5.9769, 12.8439). The density is that of r²SCAN+rVV10 in VASP at 600 eV, on a 3×2×2 mesh of k-points, and is tabulated on a grid of 108×216×240 points. A Hubbard U − J of 1.5 eV on the d shell of V, 1.7 eV on the d shell of Mn and 2.5 eV on the d shell of Fe is added, as calculated in VASP for this composition (for V chosen within the range tried to match half of HSE06's gap; for Mn and Fe chosen within the range tried to match HSE06's moment), and the structure is kept as it was relaxed, without a U and with the relaxation's own spins. The spins are in the lowest collinear order that was found for a cell of 44 atoms, with opposed sublattices.

```
       N       E                     dE             d eps       ncg     rms          rms(c)
DAV:   1     0.102066614327E+05    0.10207E+05   -0.16519E+05  8888   0.228E+03
DAV:   2     0.228939886008E+04   -0.79173E+04   -0.75634E+04 11312   0.110E+03
DAV:   3     0.111400480877E+03   -0.21780E+04   -0.20521E+04 15328   0.845E+02
DAV:   4    -0.404712571298E+03   -0.51611E+03   -0.47979E+03 15088   0.455E+02
DAV:   5    -0.532930324158E+03   -0.12822E+03   -0.12448E+03 15608   0.256E+02
DAV:   6    -0.570183145677E+03   -0.37253E+02   -0.36513E+02 15616   0.148E+02    0.524E+01
DAV:   7    -0.419047814953E+03    0.15114E+03   -0.31219E+02 15216   0.182E+02    0.281E+01
DAV:   8    -0.417755104129E+03    0.12927E+01   -0.13701E+02 15616   0.144E+02    0.188E+01
DAV:   9    -0.422837710729E+03   -0.50826E+01   -0.56026E+01 15576   0.520E+01    0.175E+01
DAV:  10    -0.424967554881E+03   -0.21298E+01   -0.20012E+01 15152   0.388E+01    0.168E+01
DAV:  11    -0.425840214478E+03   -0.87266E+00   -0.93602E+00 15280   0.160E+01    0.139E+01
DAV:  12    -0.426913997840E+03   -0.10738E+01   -0.51829E+00 14904   0.138E+01    0.894E+00
DAV:  13    -0.427320037793E+03   -0.40604E+00   -0.28107E+00 14704   0.153E+01    0.464E+00
DAV:  14    -0.427502663336E+03   -0.18263E+00   -0.97936E-01 15336   0.876E+00    0.289E+00
DAV:  15    -0.427619150990E+03   -0.11649E+00   -0.42452E-01 14880   0.755E+00    0.154E+00
DAV:  16    -0.427631248609E+03   -0.12098E-01   -0.16180E-01 15552   0.300E+00    0.119E+00
DAV:  17    -0.427645295004E+03   -0.14046E-01   -0.77019E-02 15496   0.186E+00    0.700E-01
DAV:  18    -0.427651504579E+03   -0.62096E-02   -0.35146E-02 15040   0.155E+00    0.481E-01
DAV:  19    -0.427655563411E+03   -0.40588E-02   -0.17769E-02 15504   0.929E-01    0.368E-01
DAV:  20    -0.427658521800E+03   -0.29584E-02   -0.10899E-02 14936   0.678E-01    0.329E-01
DAV:  21    -0.427661484066E+03   -0.29623E-02   -0.59594E-03 14992   0.574E-01    0.300E-01
DAV:  22    -0.427665461951E+03   -0.39779E-02   -0.73938E-03 14552   0.670E-01    0.275E-01
DAV:  23    -0.427668346637E+03   -0.28847E-02   -0.55837E-03 14208   0.491E-01    0.261E-01
DAV:  24    -0.427672738302E+03   -0.43917E-02   -0.81524E-03 13960   0.753E-01    0.244E-01
DAV:  25    -0.427677854900E+03   -0.51166E-02   -0.19208E-02 14816   0.112E+00    0.235E-01
DAV:  26    -0.427679381206E+03   -0.15263E-02   -0.58525E-03 14024   0.424E-01    0.188E-01
DAV:  27    -0.427682565662E+03   -0.31845E-02   -0.10038E-02 14016   0.796E-01    0.170E-01
DAV:  28    -0.427685553938E+03   -0.29883E-02   -0.15793E-02 14664   0.914E-01    0.160E-01
DAV:  29    -0.427686521520E+03   -0.96758E-03   -0.29964E-03 13840   0.346E-01    0.126E-01
DAV:  30    -0.427688330234E+03   -0.18087E-02   -0.16356E-02 13416   0.108E+00    0.140E-01
DAV:  31    -0.427689879828E+03   -0.15496E-02   -0.67734E-03 14360   0.426E-01    0.884E-02
DAV:  32    -0.427690580672E+03   -0.70084E-03   -0.63775E-03 14328   0.629E-01    0.118E-01
DAV:  33    -0.427690823633E+03   -0.24296E-03   -0.18028E-03 14016   0.364E-01    0.639E-02
DAV:  34    -0.427691319173E+03   -0.49554E-03   -0.31755E-03 12744   0.504E-01    0.922E-02
DAV:  35    -0.427691714720E+03   -0.39555E-03   -0.19673E-03 13520   0.254E-01    0.797E-02
DAV:  36    -0.427691938765E+03   -0.22404E-03   -0.59822E-04  8704   0.198E-01    0.744E-02
DAV:  37    -0.427692130034E+03   -0.19127E-03   -0.38667E-04  8872   0.146E-01    0.489E-02
DAV:  38    -0.427692237594E+03   -0.10756E-03   -0.41798E-04 10000   0.124E-01    0.489E-02
DAV:  39    -0.427692379220E+03   -0.14163E-03   -0.51216E-04  9480   0.169E-01    0.458E-02
DAV:  40    -0.427692540782E+03   -0.16156E-03   -0.17321E-03 11336   0.321E-01    0.457E-02
DAV:  41    -0.427692708907E+03   -0.16813E-03   -0.14499E-03 11952   0.202E-01    0.356E-02
DAV:  42    -0.427692790420E+03   -0.81513E-04   -0.68437E-04 10336   0.206E-01    0.327E-02
DAV:  43    -0.427692842580E+03   -0.52160E-04   -0.85164E-04 10000   0.203E-01    0.348E-02
DAV:  44    -0.427692859679E+03   -0.17099E-04   -0.10449E-03 10600   0.235E-01    0.345E-02
DAV:  45    -0.427692924724E+03   -0.65045E-04   -0.77691E-04 11312   0.161E-01    0.280E-02
DAV:  46    -0.427692956991E+03   -0.32268E-04   -0.20369E-04  9496   0.126E-01    0.377E-02
DAV:  47    -0.427692979102E+03   -0.22111E-04   -0.63558E-05  7216   0.846E-02    0.254E-02
DAV:  48    -0.427692979369E+03   -0.26630E-06   -0.75740E-05  7168   0.101E-01
   1 F= -.42769298E+03 E0= -.42769298E+03  d E =-.201018E-43  mag=     8.0000
```

This is critic2's table, with the atoms in order of atomic number. Volumes are in bohr³, each of 0.14818 Å³. The last column has the valence electrons in each basin, and the columns cp, ncp and mult, which label the sites, aren't used. Nor are Pop and Lap, the sums of the whole density and its Laplacian, which the cusps spoil.

```
* Integrated atomic properties
# Integrable properties 1 to 4
# Id   cp   ncp   Name  Z   mult     Volume            Pop             Lap          electrons
  1    1    1      Cl   17  --   1.87878875E+02  1.79627545E+01 -1.32049053E+00  7.56263997E+00
  2    2    2      Cl   17  --   1.95704319E+02  1.74076050E+01  7.31315834E-02  7.62344891E+00
  3    3    3      Cl   17  --   1.92205359E+02  1.84532246E+01  3.42534230E+00  7.62540876E+00
  4    4    4      Cl   17  --   1.92653676E+02  1.80856548E+01 -5.07484009E-01  7.63534338E+00
  5    5    5      Cl   17  --   1.87999458E+02  1.77661412E+01  1.66148971E+00  7.58312120E+00
  6    6    6      Cl   17  --   1.89335842E+02  1.74672200E+01 -4.60388129E-01  7.58543657E+00
  7    7    7      Cl   17  --   1.90467595E+02  1.74487980E+01 -4.30436171E-01  7.56841854E+00
  8    8    8      Cl   17  --   1.92295766E+02  1.72662443E+01 -3.67357364E-01  7.61818430E+00
  9    9    9      Cl   17  --   1.87597362E+02  1.87149596E+01 -9.66686189E-02  7.57649532E+00
  10   10   10     Cl   17  --   1.86405171E+02  1.74028877E+01  1.85043706E-01  7.58294923E+00
  11   11   11     Cl   17  --   1.79272379E+02  1.76811625E+01 -1.32354393E+00  7.68170491E+00
  12   12   12     Cl   17  --   1.82502045E+02  1.77226597E+01  3.12966286E-02  7.68515807E+00
  13   13   13     Cl   17  --   1.86094174E+02  1.75234627E+01 -1.90844730E+00  7.58357578E+00
  14   14   14     Cl   17  --   1.91991719E+02  1.75097914E+01  5.75129775E-01  7.56713081E+00
  15   15   15     Cl   17  --   1.79371934E+02  1.75593690E+01  3.98180321E-01  7.67509239E+00
  16   16   16     Cl   17  --   1.86140110E+02  1.77429718E+01 -1.37393870E+00  7.67417595E+00
  17   17   17     Cl   17  --   1.87215875E+02  1.75832196E+01 -2.15578241E-01  7.56368557E+00
  18   18   18     Cl   17  --   1.93047424E+02  1.72858309E+01 -5.21428870E-01  7.61884996E+00
  19   19   19     Cl   17  --   1.94308960E+02  1.75649527E+01  7.74016184E-01  7.62713031E+00
  20   20   20     Cl   17  --   1.92056425E+02  1.74607257E+01 -3.80387943E-01  7.63681327E+00
  21   21   21     Cl   17  --   1.92692534E+02  1.76939321E+01  9.87522081E-01  7.58228697E+00
  22   22   22     Cl   17  --   1.89184236E+02  1.74010422E+01  1.75059285E-02  7.58670796E+00
  23   23   23     Cl   17  --   1.90324476E+02  1.74390159E+01 -1.49147975E+00  7.56632539E+00
  24   24   24     Cl   17  --   1.92342190E+02  1.79088497E+01  1.72577500E+00  7.61407507E+00
  25   25   25     Cl   17  --   1.86063670E+02  1.75825009E+01  6.54459463E-01  7.57691249E+00
  26   26   26     Cl   17  --   1.87309192E+02  1.74245043E+01 -7.89686233E-01  7.58223984E+00
  27   27   27     Cl   17  --   1.78980031E+02  1.74516235E+01  1.00215117E-01  7.68119777E+00
  28   28   28     Cl   17  --   1.85140902E+02  1.80826498E+01  3.61227918E-02  7.68302299E+00
  29   29   29     Cl   17  --   1.87282468E+02  1.75021028E+01 -6.43952067E-01  7.58265601E+00
  30   30   30     Cl   17  --   1.87291692E+02  1.73098298E+01  2.05593942E+00  7.56876092E+00
  31   31   31     Cl   17  --   1.79524676E+02  1.79539473E+01 -1.31479693E+00  7.67457321E+00
  32   32   32     Cl   17  --   1.82937546E+02  1.76572119E+01 -7.13104747E-01  7.67605026E+00
  33   33   33     V    23  --   6.25944812E+01  2.17525785E+01 -4.73066642E-01  1.12237201E+01
  34   34   34     V    23  --   6.26463978E+01  2.20774416E+01  1.06498768E+00  1.12143791E+01
  35   35   35     V    23  --   6.26090084E+01  2.05331891E+01 -4.21161487E-01  1.12235366E+01
  36   36   36     V    23  --   6.27146715E+01  2.05773288E+01  6.21780003E-01  1.12134826E+01
  37   37   37     Mn   25  --   7.41833142E+01  2.27312128E+01  4.71197305E-01  1.35592323E+01
  38   38   38     Mn   25  --   7.36715293E+01  2.54045372E+01 -6.31978545E-01  1.35602131E+01
  39   39   39     Mn   25  --   7.40787116E+01  2.36776623E+01 -8.45891953E-02  1.35599216E+01
  40   40   40     Mn   25  --   7.37785041E+01  2.37343803E+01 -8.58962185E-02  1.35594558E+01
  41   41   41     Fe   26  --   6.12071089E+01  2.33335536E+01 -4.81955623E-01  1.43101538E+01
  42   42   42     Fe   26  --   6.13507673E+01  2.35068274E+01  2.28317193E-01  1.43078386E+01
  43   43   43     Fe   26  --   6.11979078E+01  2.52905563E+01  7.05904052E-01  1.43100489E+01
  44   44   44     Fe   26  --   6.12247818E+01  2.41493065E+01  2.44461004E-01  1.43084453E+01
------------------------------------------------------------------------------------------------
  Sum                            6.80487526E+03  8.41785421E+02  9.81942305E-12  4.00000000E+02
```

critic2 took 15.9 s, reading the grids included, with 16 threads (AMD EPYC).

The basins hold 400.000 of the cell's 400 valence electrons, and fill 1008.38 of its 1008.38 Å³. An atom's charge is the valence count that the calculation gives it, less the electrons N in its basin. Its radius is that of a sphere of the basin's volume.

The moments are sums of VASP's spin density in soft-edged spheres round the atoms, as large as can be without overlapping (radii Cl 1.05 Å, V 1.05 Å, Mn 1.11 Å, Fe 1.06 Å). They miss the spin between the spheres, so they can lie below VASP's projected moments.

| Site | Atoms | Fractional position | Valence | N | Charge (e) | Volume (Å³) | Radius (Å) | Moment in a sphere (μB) |
| --- | --- | --- | --- | --- | --- | --- | --- | --- |
| Mn1 | 1 | 0.227 0.491 0.044 | 15 | 13.559 | +1.441 | 10.99 | 1.38 | +4.43 |
| Mn2 | 1 | 0.724 0.490 0.905 | 15 | 13.560 | +1.440 | 10.92 | 1.38 | +4.43 |
| Mn3 | 1 | 0.807 0.990 0.107 | 15 | 13.560 | +1.440 | 10.98 | 1.38 | +4.43 |
| Mn4 | 1 | 0.305 0.990 0.968 | 15 | 13.559 | +1.441 | 10.93 | 1.38 | +4.43 |
| V1 | 1 | 0.229 0.491 0.780 | 13 | 11.224 | +1.776 | 9.28 | 1.30 | +1.75 |
| V2 | 1 | 0.222 0.487 0.536 | 13 | 11.214 | +1.786 | 9.28 | 1.30 | +1.73 |
| V3 | 1 | 0.809 0.992 0.843 | 13 | 11.223 | +1.777 | 9.28 | 1.30 | +1.75 |
| V4 | 1 | 0.799 0.989 0.599 | 13 | 11.213 | +1.787 | 9.29 | 1.30 | +1.73 |
| Fe1 | 1 | 0.726 0.489 0.169 | 16 | 14.310 | +1.690 | 9.07 | 1.29 | -4.08 |
| Fe2 | 1 | 0.728 0.485 0.414 | 16 | 14.308 | +1.692 | 9.09 | 1.29 | -4.08 |
| Fe3 | 1 | 0.305 0.991 0.232 | 16 | 14.310 | +1.690 | 9.07 | 1.29 | -4.08 |
| Fe4 | 1 | 0.305 0.986 0.477 | 16 | 14.308 | +1.692 | 9.07 | 1.29 | -4.08 |
| Cl1 | 1 | 0.599 0.371 0.333 | 7 | 7.563 | -0.563 | 27.84 | 1.88 | -0.20 |
| Cl2 | 1 | 0.396 0.609 0.115 | 7 | 7.623 | -0.623 | 29.00 | 1.91 | -0.08 |
| Cl3 | 1 | 0.556 0.370 0.834 | 7 | 7.625 | -0.625 | 28.48 | 1.89 | +0.01 |
| Cl4 | 1 | 0.472 0.105 0.805 | 7 | 7.635 | -0.635 | 28.55 | 1.90 | +0.02 |
| Cl5 | 1 | 0.064 0.370 0.464 | 7 | 7.583 | -0.583 | 27.86 | 1.88 | -0.10 |
| Cl6 | 1 | 0.107 0.370 0.701 | 7 | 7.585 | -0.585 | 28.06 | 1.89 | -0.01 |
| Cl7 | 1 | 0.850 0.607 0.244 | 7 | 7.568 | -0.568 | 28.22 | 1.89 | -0.20 |
| Cl8 | 1 | 0.635 0.872 0.268 | 7 | 7.618 | -0.618 | 28.50 | 1.89 | -0.08 |
| Cl9 | 1 | 0.565 0.370 0.571 | 7 | 7.577 | -0.577 | 27.80 | 1.88 | -0.12 |
| Cl10 | 1 | 0.391 0.604 0.379 | 7 | 7.583 | -0.583 | 27.62 | 1.88 | -0.11 |
| Cl11 | 1 | 0.089 0.371 0.949 | 7 | 7.682 | -0.682 | 26.57 | 1.85 | +0.04 |
| Cl12 | 1 | 0.945 0.111 0.922 | 7 | 7.685 | -0.685 | 27.04 | 1.86 | +0.05 |
| Cl13 | 1 | 0.353 0.604 0.617 | 7 | 7.584 | -0.584 | 27.58 | 1.87 | -0.02 |
| Cl14 | 1 | 0.893 0.607 0.480 | 7 | 7.567 | -0.567 | 28.45 | 1.89 | -0.11 |
| Cl15 | 1 | 0.863 0.608 0.995 | 7 | 7.675 | -0.675 | 26.58 | 1.85 | -0.02 |
| Cl16 | 1 | 0.167 0.869 0.152 | 7 | 7.674 | -0.674 | 27.58 | 1.87 | -0.02 |
| Cl17 | 1 | 0.177 0.872 0.396 | 7 | 7.564 | -0.564 | 27.74 | 1.88 | -0.20 |
| Cl18 | 1 | 0.976 0.109 0.177 | 7 | 7.619 | -0.619 | 28.61 | 1.90 | -0.08 |
| Cl19 | 1 | 0.136 0.871 0.897 | 7 | 7.627 | -0.627 | 28.79 | 1.90 | +0.01 |
| Cl20 | 1 | 0.891 0.604 0.741 | 7 | 7.637 | -0.637 | 28.46 | 1.89 | +0.02 |
| Cl21 | 1 | 0.641 0.870 0.528 | 7 | 7.582 | -0.582 | 28.55 | 1.90 | -0.10 |
| Cl22 | 1 | 0.686 0.872 0.764 | 7 | 7.587 | -0.587 | 28.03 | 1.88 | -0.02 |
| Cl23 | 1 | 0.429 0.108 0.307 | 7 | 7.566 | -0.566 | 28.20 | 1.89 | -0.20 |
| Cl24 | 1 | 0.055 0.371 0.205 | 7 | 7.614 | -0.614 | 28.50 | 1.89 | -0.08 |
| Cl25 | 1 | 0.142 0.871 0.633 | 7 | 7.577 | -0.577 | 27.57 | 1.87 | -0.12 |
| Cl26 | 1 | 0.968 0.106 0.441 | 7 | 7.582 | -0.582 | 27.76 | 1.88 | -0.11 |
| Cl27 | 1 | 0.670 0.872 0.013 | 7 | 7.681 | -0.681 | 26.52 | 1.85 | +0.04 |
| Cl28 | 1 | 0.363 0.611 0.859 | 7 | 7.683 | -0.683 | 27.44 | 1.87 | +0.05 |
| Cl29 | 1 | 0.931 0.106 0.679 | 7 | 7.583 | -0.583 | 27.75 | 1.88 | -0.02 |
| Cl30 | 1 | 0.469 0.107 0.543 | 7 | 7.569 | -0.569 | 27.75 | 1.88 | -0.11 |
| Cl31 | 1 | 0.445 0.110 0.059 | 7 | 7.675 | -0.675 | 26.60 | 1.85 | -0.03 |
| Cl32 | 1 | 0.586 0.369 0.088 | 7 | 7.676 | -0.676 | 27.11 | 1.86 | -0.02 |

For an error bar the charges were found again in r²SCAN+U with lighter settings: 500 eV, a 2×1×1 mesh, a grid of 90×180×200 points and no rVV10.

```
* Integrated atomic properties
# Integrable properties 1 to 4
# Id   cp   ncp   Name  Z   mult     Volume            Pop             Lap          electrons
  1    1    1      Cl   17  --   1.87980630E+02  1.72920676E+01  7.22087441E-01  7.56395338E+00
  2    2    2      Cl   17  --   1.95812893E+02  1.72066120E+01 -1.27585348E+00  7.62584113E+00
  3    3    3      Cl   17  --   1.92288207E+02  1.75196160E+01  1.45643846E+00  7.62674949E+00
  4    4    4      Cl   17  --   1.92652675E+02  1.76003738E+01 -1.10135630E+00  7.63542272E+00
  5    5    5      Cl   17  --   1.87950612E+02  1.72805503E+01  2.31140809E+00  7.58196135E+00
  6    6    6      Cl   17  --   1.89383026E+02  1.73113549E+01  1.41537489E+00  7.58787902E+00
  7    7    7      Cl   17  --   1.90544201E+02  1.73365180E+01  2.72855366E+00  7.56985200E+00
  8    8    8      Cl   17  --   1.92378447E+02  1.77268029E+01 -1.34860051E+00  7.62048191E+00
  9    9    9      Cl   17  --   1.87674285E+02  1.74320037E+01 -4.39889320E-01  7.57965093E+00
  10   10   10     Cl   17  --   1.86411529E+02  1.75313249E+01 -1.52859371E-01  7.58260488E+00
  11   11   11     Cl   17  --   1.79388218E+02  1.80221657E+01  4.30341700E+00  7.68419986E+00
  12   12   12     Cl   17  --   1.82576951E+02  1.75893470E+01 -3.03552337E-01  7.68723263E+00
  13   13   13     Cl   17  --   1.86138125E+02  1.75339379E+01  1.64267245E+00  7.58558810E+00
  14   14   14     Cl   17  --   1.92137499E+02  1.74800738E+01 -1.56341023E+00  7.57080190E+00
  15   15   15     Cl   17  --   1.79480614E+02  1.72991596E+01  3.39942174E+00  7.67836167E+00
  16   16   16     Cl   17  --   1.86260104E+02  1.74252779E+01  1.65199581E+00  7.67742870E+00
  17   17   17     Cl   17  --   1.87287295E+02  1.93131148E+01 -2.37109240E+00  7.56472225E+00
  18   18   18     Cl   17  --   1.93137390E+02  1.73381864E+01  5.61333178E+00  7.62130914E+00
  19   19   19     Cl   17  --   1.94355592E+02  1.76021568E+01 -4.28445391E-01  7.62768498E+00
  20   20   20     Cl   17  --   1.92087499E+02  1.77608605E+01 -3.29708153E-01  7.63698544E+00
  21   21   21     Cl   17  --   1.92609348E+02  1.70637665E+01  1.01419222E+00  7.58089559E+00
  22   22   22     Cl   17  --   1.89240527E+02  1.81832381E+01 -1.40387414E+00  7.58874096E+00
  23   23   23     Cl   17  --   1.90401421E+02  1.70139270E+01  1.53269421E+00  7.56760164E+00
  24   24   24     Cl   17  --   1.92453474E+02  1.92226394E+01 -8.49767847E+00  7.61674242E+00
  25   25   25     Cl   17  --   1.86142655E+02  1.73132858E+01  2.82398873E-01  7.57923432E+00
  26   26   26     Cl   17  --   1.87326573E+02  1.84621612E+01 -3.38685216E+00  7.58188202E+00
  27   27   27     Cl   17  --   1.79065590E+02  1.72699945E+01  4.64122028E-01  7.68346920E+00
  28   28   28     Cl   17  --   1.85220875E+02  1.78515537E+01  7.25456081E-01  7.68506939E+00
  29   29   29     Cl   17  --   1.87271020E+02  1.82344988E+01 -1.46629007E+00  7.58375992E+00
  30   30   30     Cl   17  --   1.87405829E+02  1.75375580E+01 -2.46592759E+00  7.57126447E+00
  31   31   31     Cl   17  --   1.79637371E+02  1.76152285E+01  7.06061129E-01  7.67790110E+00
  32   32   32     Cl   17  --   1.83052726E+02  1.74503451E+01 -8.56546434E-01  7.67932084E+00
  33   33   33     V    23  --   6.24552398E+01  2.06689818E+01  4.40167022E-01  1.12202685E+01
  34   34   34     V    23  --   6.25157942E+01  2.20691689E+01 -1.60540611E-01  1.12096082E+01
  35   35   35     V    23  --   6.24935296E+01  2.05592568E+01  1.11689303E+00  1.12206023E+01
  36   36   36     V    23  --   6.25919359E+01  2.27473804E+01 -6.58124687E-01  1.12089673E+01
  37   37   37     Mn   25  --   7.39589064E+01  2.26884291E+01 -1.24390353E+00  1.35533298E+01
  38   38   38     Mn   25  --   7.34457910E+01  2.73321442E+01 -2.91405396E+00  1.35541240E+01
  39   39   39     Mn   25  --   7.38579562E+01  2.24766645E+01  1.22472803E-02  1.35539633E+01
  40   40   40     Mn   25  --   7.35528933E+01  2.26671029E+01 -6.09463089E-01  1.35530470E+01
  41   41   41     Fe   26  --   6.10232022E+01  2.46298545E+01  1.47124692E+00  1.43062782E+01
  42   42   42     Fe   26  --   6.11674186E+01  2.35535339E+01 -5.36043765E-01  1.43043101E+01
  43   43   43     Fe   26  --   6.10111020E+01  2.29960449E+01  9.00454047E-01  1.43056366E+01
  44   44   44     Fe   26  --   6.10482937E+01  2.30459985E+01 -3.96568153E-01  1.43052642E+01
------------------------------------------------------------------------------------------------
  Sum                            6.80487526E+03  8.40254261E+02 -9.85322934E-13  3.99999993E+02
```

critic2 took 13.2 s, reading the grids included, with 16 threads (AMD EPYC).

Then they were found with those settings in the hybrid HSE06, with no U.

```
       N       E                     dE             d eps       ncg     rms          rms(c)
DAV:   1    -0.299393916955E+03   -0.29939E+03   -0.52530E+00  3272   0.214E+01    0.301E+00
DAV:   2    -0.299451726969E+03   -0.57810E-01   -0.70709E-01  3720   0.739E+00    0.358E+00
DAV:   3    -0.299458068160E+03   -0.63412E-02   -0.11031E-01  3728   0.332E+00    0.319E+00
DAV:   4    -0.299460772810E+03   -0.27047E-02   -0.23509E-02  3136   0.154E+00    0.253E+00
DAV:   5    -0.299459073092E+03    0.16997E-02   -0.30927E-03  1712   0.909E-01    0.190E+00
DAV:   6    -0.299458910786E+03    0.16231E-03   -0.71714E-03  2136   0.503E-01    0.144E+00
DAV:   7    -0.299459035171E+03   -0.12438E-03   -0.10576E-03  1344   0.528E-01    0.109E+00
DAV:   8    -0.299459253820E+03   -0.21865E-03   -0.16755E-03  1376   0.368E-01    0.831E-01
DAV:   9    -0.299459608171E+03   -0.35435E-03   -0.18326E-03  1232   0.426E-01    0.639E-01
DAV:  10    -0.299459931805E+03   -0.32363E-03   -0.90014E-04  1208   0.360E-01    0.498E-01
DAV:  11    -0.299460286932E+03   -0.35513E-03   -0.13064E-03  1216   0.398E-01    0.395E-01
DAV:  12    -0.299460646238E+03   -0.35931E-03   -0.12251E-03  1216   0.338E-01    0.323E-01
DAV:  13    -0.299461013055E+03   -0.36682E-03   -0.13323E-03  1176   0.371E-01    0.269E-01
DAV:  14    -0.299461367266E+03   -0.35421E-03   -0.10828E-03  1144   0.294E-01
   1 F= -.29946137E+03 E0= -.29946137E+03  d E =-.205163E-23  mag=     8.0000
```

```
* Integrated atomic properties
# Integrable properties 1 to 4
# Id   cp   ncp   Name  Z   mult     Volume            Pop             Lap          electrons
  1    1    1      Cl   17  --   1.87725326E+02  1.72876414E+01  6.72697178E-01  7.55932264E+00
  2    2    2      Cl   17  --   1.95614469E+02  1.72035744E+01 -1.21484764E+00  7.62240191E+00
  3    3    3      Cl   17  --   1.92231688E+02  1.75234674E+01  1.65778179E+00  7.63000099E+00
  4    4    4      Cl   17  --   1.92539272E+02  1.76022044E+01 -1.05846640E+00  7.63795618E+00
  5    5    5      Cl   17  --   1.87772469E+02  1.72769236E+01  2.32853875E+00  7.57909724E+00
  6    6    6      Cl   17  --   1.89262902E+02  1.73122115E+01  1.47381094E+00  7.58875501E+00
  7    7    7      Cl   17  --   1.90302628E+02  1.73322998E+01  2.63244051E+00  7.56521409E+00
  8    8    8      Cl   17  --   1.92174248E+02  1.77240258E+01 -1.29813059E+00  7.61743631E+00
  9    9    9      Cl   17  --   1.87402971E+02  1.74303054E+01 -4.28795543E-01  7.57768060E+00
  10   10   10     Cl   17  --   1.86251250E+02  1.75315197E+01 -9.01937453E-02  7.58261929E+00
  11   11   11     Cl   17  --   1.79181196E+02  1.80217940E+01  4.06499890E+00  7.68301026E+00
  12   12   12     Cl   17  --   1.82358794E+02  1.75849326E+01 -2.60944952E-01  7.68342752E+00
  13   13   13     Cl   17  --   1.86008528E+02  1.75359398E+01  1.54422198E+00  7.58724837E+00
  14   14   14     Cl   17  --   1.92017899E+02  1.74819894E+01 -1.50770159E+00  7.57171372E+00
  15   15   15     Cl   17  --   1.79222823E+02  1.72967374E+01  3.46303716E+00  7.67532528E+00
  16   16   16     Cl   17  --   1.86081422E+02  1.74233189E+01  1.52577290E+00  7.67484494E+00
  17   17   17     Cl   17  --   1.87032685E+02  1.93084626E+01 -2.23911191E+00  7.56023701E+00
  18   18   18     Cl   17  --   1.92946139E+02  1.73351518E+01  5.58297575E+00  7.61798702E+00
  19   19   19     Cl   17  --   1.94346474E+02  1.76060196E+01 -3.50861534E-01  7.63175888E+00
  20   20   20     Cl   17  --   1.91963285E+02  1.77628503E+01 -3.18379310E-01  7.63915750E+00
  21   21   21     Cl   17  --   1.92492168E+02  1.70600088E+01  1.00727383E+00  7.57848645E+00
  22   22   22     Cl   17  --   1.89154352E+02  1.81840162E+01 -1.31143035E+00  7.59037281E+00
  23   23   23     Cl   17  --   1.90171349E+02  1.70098992E+01  1.43010242E+00  7.56359621E+00
  24   24   24     Cl   17  --   1.92239685E+02  1.92197805E+01 -8.27290734E+00  7.61342885E+00
  25   25   25     Cl   17  --   1.85861993E+02  1.73118694E+01  2.38497174E-01  7.57833267E+00
  26   26   26     Cl   17  --   1.87234974E+02  1.84623133E+01 -3.29759720E+00  7.58295458E+00
  27   27   27     Cl   17  --   1.78861402E+02  1.72693394E+01  4.19575564E-01  7.68260327E+00
  28   28   28     Cl   17  --   1.85025967E+02  1.78471680E+01  6.38970813E-01  7.68116957E+00
  29   29   29     Cl   17  --   1.87217178E+02  1.82357596E+01 -1.35274702E+00  7.58582832E+00
  30   30   30     Cl   17  --   1.87254082E+02  1.75396987E+01 -2.40760740E+00  7.57331926E+00
  31   31   31     Cl   17  --   1.79403203E+02  1.76128925E+01  7.46024251E-01  7.67493378E+00
  32   32   32     Cl   17  --   1.82836990E+02  1.74483121E+01 -8.44398550E-01  7.67644849E+00
  33   33   33     V    23  --   6.27900988E+01  2.06622635E+01  4.19226149E-01  1.12135467E+01
  34   34   34     V    23  --   6.28962184E+01  2.20652729E+01 -1.81409329E-01  1.12058580E+01
  35   35   35     V    23  --   6.28324054E+01  2.05525506E+01  1.03526238E+00  1.12142566E+01
  36   36   36     V    23  --   6.29646068E+01  2.27430679E+01 -8.26775692E-01  1.12051075E+01
  37   37   37     Mn   25  --   7.44156171E+01  2.26962571E+01 -1.22324410E+00  1.35608543E+01
  38   38   38     Mn   25  --   7.39094264E+01  2.73410872E+01 -3.22921929E+00  1.35629063E+01
  39   39   39     Mn   25  --   7.43132640E+01  2.24846579E+01  1.88269275E-02  1.35618079E+01
  40   40   40     Mn   25  --   7.40155288E+01  2.26759660E+01 -6.51529864E-01  1.35620426E+01
  41   41   41     Fe   26  --   6.15953973E+01  2.46364387E+01  1.49763192E+00  1.43126737E+01
  42   42   42     Fe   26  --   6.17461970E+01  2.35598504E+01 -5.47516452E-01  1.43106278E+01
  43   43   43     Fe   26  --   6.15858165E+01  2.30029004E+01  9.44910529E-01  1.43124259E+01
  44   44   44     Fe   26  --   6.16208777E+01  2.30517082E+01 -4.28762029E-01  1.43112166E+01
------------------------------------------------------------------------------------------------
  Sum                            6.80487526E+03  8.40254448E+02 -1.26362254E-11  3.99999993E+02
```

The error bar is the root of the sum of the squares of the two changes in each element's mean. It covers the settings and the choice between these two functionals, and not the choice of how to divide space.

| Element | First run (e) | Lighter settings (e) | HSE06 (e) | ± |
| --- | --- | --- | --- | --- |
| Mn | +1.440 | +1.446 | +1.438 | 0.010 |
| V | +1.781 | +1.785 | +1.790 | 0.006 |
| Fe | +1.691 | +1.695 | +1.688 | 0.007 |
| Cl | -0.614 | -0.616 | -0.615 | 0.002 |

Hirshfeld's rule divides space otherwise. It shares the density at each point among the atoms in proportion to their free, neutral densities, and usually gives smaller charges. Here it was applied to the smooth valence density of the first run.

```
* Integrated atomic properties
# Integrable properties 1 to 4
# Id   cp   ncp   Name  Z   mult     Volume            Pop             Lap          electrons
  1    1    1      Cl   17  --   1.63335264E+02  1.75047987E+01 -7.25903099E-01  7.11227762E+00
  2    2    2      Cl   17  --   1.66290512E+02  1.69264385E+01 -7.92069144E-01  7.14942308E+00
  3    3    3      Cl   17  --   1.61388315E+02  1.79388185E+01 -8.92729840E-01  7.11815077E+00
  4    4    4      Cl   17  --   1.61205588E+02  1.75689157E+01 -9.07079950E-01  7.12574524E+00
  5    5    5      Cl   17  --   1.61609899E+02  1.72863199E+01 -7.98099421E-01  7.11079583E+00
  6    6    6      Cl   17  --   1.60796553E+02  1.69557606E+01 -8.87922519E-01  7.08155004E+00
  7    7    7      Cl   17  --   1.65428334E+02  1.69917870E+01 -7.32487007E-01  7.11883619E+00
  8    8    8      Cl   17  --   1.64256537E+02  1.67882598E+01 -7.78831001E-01  7.14742922E+00
  9    9    9      Cl   17  --   1.60478674E+02  1.82282733E+01 -8.36649390E-01  7.09715038E+00
  10   10   10     Cl   17  --   1.61250887E+02  1.69246507E+01 -8.10470465E-01  7.11192803E+00
  11   11   11     Cl   17  --   1.46519949E+02  1.70755892E+01 -1.09779247E+00  7.08374663E+00
  12   12   12     Cl   17  --   1.48661484E+02  1.71168547E+01 -1.09399820E+00  7.08709931E+00
  13   13   13     Cl   17  --   1.58905856E+02  1.70124279E+01 -8.86736944E-01  7.08017163E+00
  14   14   14     Cl   17  --   1.65554031E+02  1.70236523E+01 -8.17890678E-01  7.08831218E+00
  15   15   15     Cl   17  --   1.47521825E+02  1.69740041E+01 -1.03816695E+00  7.09728189E+00
  16   16   16     Cl   17  --   1.54314623E+02  1.71640015E+01 -1.01870635E+00  7.10259747E+00
  17   17   17     Cl   17  --   1.62485286E+02  1.71220950E+01 -7.33303280E-01  7.11022060E+00
  18   18   18     Cl   17  --   1.64334276E+02  1.68062340E+01 -7.78443218E-01  7.14652234E+00
  19   19   19     Cl   17  --   1.63284176E+02  1.70504653E+01 -8.99063623E-01  7.11975167E+00
  20   20   20     Cl   17  --   1.60763076E+02  1.69419723E+01 -9.08028595E-01  7.12520735E+00
  21   21   21     Cl   17  --   1.66135548E+02  1.72155601E+01 -7.97432603E-01  7.11136510E+00
  22   22   22     Cl   17  --   1.60970187E+02  1.68898872E+01 -8.95940815E-01  7.08315303E+00
  23   23   23     Cl   17  --   1.65456727E+02  1.69827152E+01 -7.24891692E-01  7.11748746E+00
  24   24   24     Cl   17  --   1.64518803E+02  1.74323302E+01 -7.76544416E-01  7.14480669E+00
  25   25   25     Cl   17  --   1.59429649E+02  1.70947857E+01 -8.36649842E-01  7.09663357E+00
  26   26   26     Cl   17  --   1.61858371E+02  1.69467184E+01 -8.12348566E-01  7.11161358E+00
  27   27   27     Cl   17  --   1.46871007E+02  1.68444852E+01 -1.10005971E+00  7.08175956E+00
  28   28   28     Cl   17  --   1.51996562E+02  1.74777780E+01 -1.08103376E+00  7.08592480E+00
  29   29   29     Cl   17  --   1.59402384E+02  1.69908513E+01 -8.92746214E-01  7.07901839E+00
  30   30   30     Cl   17  --   1.60839771E+02  1.68217778E+01 -8.27459407E-01  7.08809455E+00
  31   31   31     Cl   17  --   1.47518732E+02  1.73716778E+01 -1.03046559E+00  7.09982811E+00
  32   32   32     Cl   17  --   1.50725741E+02  1.70776633E+01 -1.02521024E+00  7.10386727E+00
  33   33   33     V    23  --   1.46702948E+02  2.33105454E+01  2.75918275E+00  1.27599472E+01
  34   34   34     V    23  --   1.51942633E+02  2.36457865E+01  2.81992923E+00  1.27608495E+01
  35   35   35     V    23  --   1.47646759E+02  2.20911842E+01  2.77729063E+00  1.27597671E+01
  36   36   36     V    23  --   1.50996835E+02  2.21453868E+01  2.83908765E+00  1.27596767E+01
  37   37   37     Mn   25  --   1.49411747E+02  2.39611919E+01  2.21890708E+00  1.47738489E+01
  38   38   38     Mn   25  --   1.47883120E+02  2.66280260E+01  2.16468014E+00  1.47679180E+01
  39   39   39     Mn   25  --   1.49569647E+02  2.49089189E+01  2.21258877E+00  1.47757375E+01
  40   40   40     Mn   25  --   1.47718908E+02  2.49566848E+01  2.17392616E+00  1.47660298E+01
  41   41   41     Fe   26  --   1.29118585E+02  2.46643193E+01  2.07066400E+00  1.56190717E+01
  42   42   42     Fe   26  --   1.30336098E+02  2.48305392E+01  2.07374129E+00  1.56095087E+01
  43   43   43     Fe   26  --   1.28671534E+02  2.66212744E+01  2.05888011E+00  1.56188993E+01
  44   44   44     Fe   26  --   1.30767821E+02  2.54740142E+01  2.06627717E+00  1.56109960E+01
------------------------------------------------------------------------------------------------
  Sum                            6.80487526E+03  8.41785421E+02 -3.93457267E-10  4.00000000E+02
```

critic2 took 19.0 s, reading the grids included, with 16 threads (AMD EPYC).

| Element | Valence | Mean N | Hirshfeld charge (e) | Bader charge (e) |
| --- | --- | --- | --- | --- |
| Mn | 15 | 14.771 | +0.229 | +1.440 |
| V | 13 | 12.760 | +0.240 | +1.781 |
| Fe | 16 | 15.615 | +0.385 | +1.691 |
| Cl | 7 | 7.107 | -0.107 | -0.614 |

The nominal charges are oxidation states that were assumed with the composition, and not calculated, so they need not be this structure's. Against them the mean Bader charges are Mn +1.44 for +2 (72%), V +1.78 for +4 (45%), Fe +1.69 for +2 (85%) and Cl -0.61 for -1 (61%).

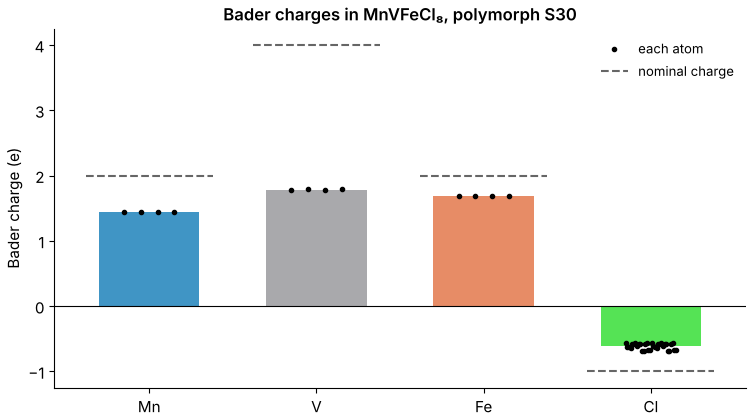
The Bader charge of each atom (dots) and each element's mean (bars), with the assumed nominal charges (dashed).

Neighbours are pairs with no third atom in the sphere that they span, and within 1.2 times either atom's nearest distance, with each distance scaled by the two covalent radii. A contact with under a fifth of the density of the densest one between the same elements is left out, as is one whose line dips twice. Along each pair's straight line the density of all electrons was interpolated, and its least value found. That lies close to the bond critical point of an unbent bond. It is low where closed shells touch, and higher where electrons are shared. Its place divides the distance into two radii.

| Pair | Distance (Å) | In the cell | Least density (e/Å³) | First radius (Å) | Second radius (Å) |
| --- | --- | --- | --- | --- | --- |
| Fe1–Cl24 | 2.338 | 1 | 0.477 | 1.05 | 1.29 |
| Fe3–Cl18 | 2.344 | 1 | 0.470 | 1.05 | 1.29 |
| Fe3–Cl8 | 2.344 | 1 | 0.470 | 1.05 | 1.29 |
| Fe1–Cl7 | 2.347 | 1 | 0.467 | 1.06 | 1.29 |
| Fe3–Cl23 | 2.348 | 1 | 0.465 | 1.06 | 1.29 |
| Fe1–Cl2 | 2.352 | 1 | 0.463 | 1.06 | 1.29 |
| Fe1–Cl1 | 2.353 | 1 | 0.461 | 1.06 | 1.29 |
| Fe2–Cl5 | 2.354 | 1 | 0.461 | 1.06 | 1.29 |
| Fe3–Cl17 | 2.355 | 1 | 0.459 | 1.06 | 1.30 |
| Fe4–Cl21 | 2.355 | 1 | 0.460 | 1.06 | 1.30 |
| Fe4–Cl25 | 2.363 | 1 | 0.450 | 1.06 | 1.30 |
| Fe2–Cl9 | 2.365 | 1 | 0.448 | 1.06 | 1.30 |
| Fe2–Cl10 | 2.385 | 1 | 0.428 | 1.07 | 1.31 |
| Fe4–Cl17 | 2.387 | 1 | 0.426 | 1.07 | 1.31 |
| Fe4–Cl26 | 2.390 | 1 | 0.424 | 1.08 | 1.31 |
| Fe2–Cl1 | 2.393 | 1 | 0.421 | 1.08 | 1.32 |
| Fe4–Cl30 | 2.411 | 1 | 0.407 | 1.08 | 1.33 |
| Fe4–Cl23 | 2.413 | 1 | 0.404 | 1.09 | 1.33 |
| Fe2–Cl14 | 2.415 | 1 | 0.404 | 1.09 | 1.33 |
| Fe2–Cl7 | 2.417 | 1 | 0.400 | 1.09 | 1.33 |
| Fe3–Cl31 | 2.478 | 1 | 0.350 | 1.12 | 1.36 |
| Fe1–Cl15 | 2.483 | 1 | 0.346 | 1.12 | 1.37 |
| Fe1–Cl32 | 2.487 | 1 | 0.344 | 1.12 | 1.37 |
| Fe3–Cl16 | 2.489 | 1 | 0.342 | 1.12 | 1.37 |
| V3–Cl29 | 2.322 | 1 | 0.480 | 1.04 | 1.28 |
| V1–Cl13 | 2.324 | 1 | 0.478 | 1.05 | 1.28 |
| V2–Cl6 | 2.327 | 1 | 0.474 | 1.05 | 1.28 |
| V4–Cl22 | 2.328 | 1 | 0.473 | 1.05 | 1.28 |
| V1–Cl3 | 2.341 | 1 | 0.461 | 1.05 | 1.29 |
| V3–Cl19 | 2.344 | 1 | 0.459 | 1.05 | 1.29 |
| V2–Cl14 | 2.346 | 1 | 0.455 | 1.06 | 1.29 |
| V4–Cl30 | 2.346 | 1 | 0.453 | 1.06 | 1.29 |
| V3–Cl4 | 2.349 | 1 | 0.455 | 1.06 | 1.29 |
| V1–Cl20 | 2.350 | 1 | 0.454 | 1.06 | 1.29 |
| V2–Cl10 | 2.397 | 1 | 0.406 | 1.05 | 1.34 |
| V4–Cl26 | 2.398 | 1 | 0.405 | 1.06 | 1.34 |
| V4–Cl25 | 2.404 | 1 | 0.398 | 1.06 | 1.35 |
| V2–Cl9 | 2.409 | 1 | 0.393 | 1.06 | 1.35 |
| V2–Cl5 | 2.409 | 1 | 0.379 | 1.06 | 1.35 |
| V4–Cl21 | 2.412 | 1 | 0.377 | 1.06 | 1.35 |
| V3–Cl22 | 2.415 | 1 | 0.368 | 1.06 | 1.35 |
| V2–Cl13 | 2.416 | 1 | 0.371 | 1.06 | 1.35 |
| V1–Cl6 | 2.417 | 1 | 0.366 | 1.06 | 1.35 |
| V4–Cl29 | 2.421 | 1 | 0.367 | 1.07 | 1.36 |
| V1–Cl11 | 2.445 | 1 | 0.358 | 1.08 | 1.37 |
| V3–Cl12 | 2.449 | 1 | 0.337 | 1.08 | 1.37 |
| V3–Cl27 | 2.450 | 1 | 0.354 | 1.08 | 1.37 |
| V1–Cl28 | 2.451 | 1 | 0.336 | 1.08 | 1.37 |
| Mn2–Cl20 | 2.441 | 1 | 0.361 | 1.10 | 1.34 |
| Mn3–Cl18 | 2.442 | 1 | 0.362 | 1.10 | 1.34 |
| Mn4–Cl4 | 2.443 | 1 | 0.359 | 1.10 | 1.34 |
| Mn1–Cl2 | 2.444 | 1 | 0.361 | 1.10 | 1.34 |
| Mn2–Cl3 | 2.447 | 1 | 0.358 | 1.10 | 1.35 |
| Mn3–Cl8 | 2.447 | 1 | 0.359 | 1.10 | 1.35 |
| Mn1–Cl24 | 2.450 | 1 | 0.357 | 1.10 | 1.35 |
| Mn4–Cl19 | 2.451 | 1 | 0.355 | 1.10 | 1.35 |
| Mn3–Cl16 | 2.507 | 1 | 0.315 | 1.13 | 1.38 |
| Mn1–Cl32 | 2.508 | 1 | 0.314 | 1.13 | 1.38 |
| Mn1–Cl15 | 2.508 | 1 | 0.313 | 1.13 | 1.38 |
| Mn2–Cl28 | 2.510 | 1 | 0.313 | 1.13 | 1.38 |
| Mn3–Cl31 | 2.511 | 1 | 0.311 | 1.13 | 1.38 |
| Mn4–Cl12 | 2.512 | 1 | 0.312 | 1.13 | 1.38 |
| Mn4–Cl27 | 2.518 | 1 | 0.306 | 1.13 | 1.38 |
| Mn2–Cl11 | 2.522 | 1 | 0.303 | 1.13 | 1.39 |
| Mn2–Cl15 | 2.566 | 1 | 0.277 | 1.15 | 1.41 |
| Mn4–Cl31 | 2.576 | 1 | 0.271 | 1.16 | 1.42 |
| Mn4–Cl16 | 2.587 | 1 | 0.267 | 1.16 | 1.42 |
| Mn2–Cl32 | 2.591 | 1 | 0.264 | 1.17 | 1.43 |
| Mn1–Cl28 | 2.595 | 1 | 0.262 | 1.17 | 1.43 |
| Mn3–Cl27 | 2.599 | 1 | 0.259 | 1.17 | 1.43 |
| Mn3–Cl12 | 2.603 | 1 | 0.257 | 1.17 | 1.43 |
| Mn1–Cl11 | 2.613 | 1 | 0.251 | 1.18 | 1.44 |

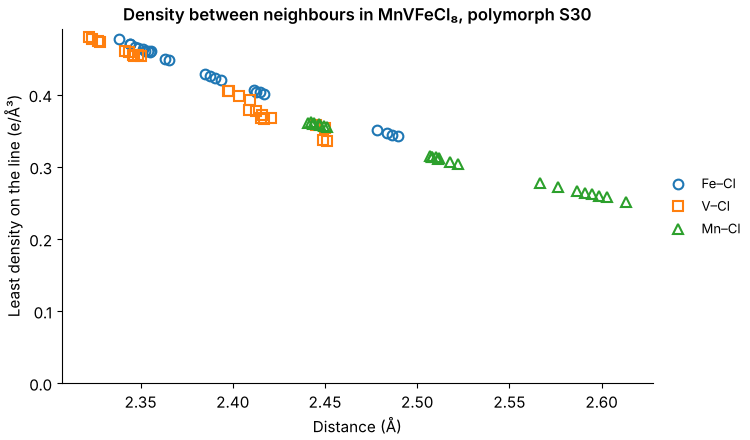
The least electron density on the straight line between each pair of neighbours, against their distance.

This is the density in e/Å³ along the densest contact of each pair of elements, against the share of the way from the first atom to the second.

| Share | Fe–Cl, 2.34 Å | V–Cl, 2.32 Å | Mn–Cl, 2.44 Å |
| --- | --- | --- | --- |
| 0.15 | 20.9 | 11.9 | 16.9 |
| 0.20 | 10 | 7.45 | 8.26 |
| 0.25 | 4.19 | 3.74 | 3.48 |
| 0.30 | 1.78 | 1.75 | 1.48 |
| 0.35 | 0.873 | 0.875 | 0.701 |
| 0.40 | 0.554 | 0.55 | 0.426 |
| 0.45 | 0.477 | 0.48 | 0.362 |
| 0.50 | 0.521 | 0.537 | 0.404 |
| 0.55 | 0.65 | 0.68 | 0.522 |
| 0.60 | 0.862 | 0.904 | 0.724 |
| 0.65 | 1.16 | 1.22 | 1.02 |
| 0.70 | 1.55 | 1.61 | 1.43 |
| 0.75 | 1.94 | 1.99 | 1.86 |
| 0.80 | 2.56 | 2.63 | 2.38 |
| 0.85 | 7.24 | 7.51 | 5.9 |

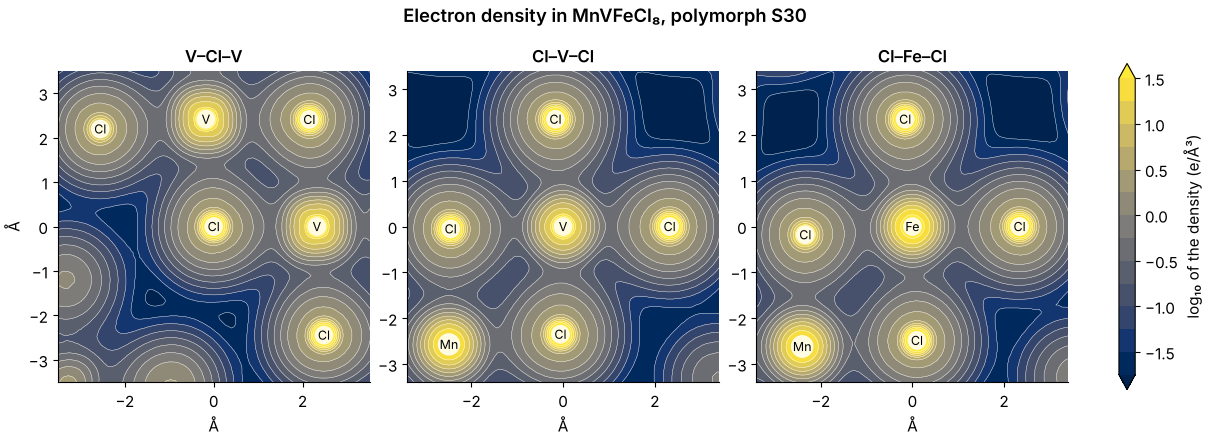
The density of all electrons in planes through V–Cl–V, Cl–V–Cl and Cl–Fe–Cl, with contours a quarter of a decade apart. Atoms within 0.35 Å of a plane are labelled.

The electron localisation function, ELF, is near 1 where electrons pair, 0.5 in a uniform gas, and near 0 between closed shells. It was found from the smooth valence orbitals, as the mean of the two spins', on a grid of 40×80×90 points, so it is only qualitative near a nucleus, and means nothing inside the cores. These are its values along the same lines.

| Share | Fe–Cl | V–Cl | Mn–Cl |
| --- | --- | --- | --- |
| 0.25 | 0.57 | 0.70 | 0.63 |
| 0.30 | 0.37 | 0.50 | 0.39 |
| 0.35 | 0.21 | 0.24 | 0.18 |
| 0.40 | 0.18 | 0.14 | 0.12 |
| 0.45 | 0.31 | 0.22 | 0.23 |
| 0.50 | 0.51 | 0.50 | 0.46 |
| 0.55 | 0.71 | 0.76 | 0.68 |
| 0.60 | 0.83 | 0.85 | 0.82 |
| 0.65 | 0.86 | 0.87 | 0.87 |
| 0.70 | 0.85 | 0.86 | 0.87 |
| 0.75 | 0.81 | 0.82 | 0.84 |

| Pair | Mean ELF where the density is least |
| --- | --- |
| Fe–Cl | 0.30 |
| V–Cl | 0.18 |
| Mn–Cl | 0.21 |

Its maxima above 0.6 that lie over 0.45 Å from every nucleus mark bonding pairs, lone pairs, or the closed outer shell of an anion or a cation. One this close to a heavy atom can lie inside its core. In a void with almost no density the function is unreliable. Those over 0.5 Å beyond the nearest atom's covalent radius aren't listed. This is the highest beside each site.

| Nearest site | ELF | Fractional position | Distance (Å) | Next nearest | Its distance (Å) |
| --- | --- | --- | --- | --- | --- |
| Cl25 | 0.91 | 0.125 0.812 0.633 | 0.77 | Fe4 | 2.71 |
| Cl1 | 0.91 | 0.475 0.375 0.333 | 0.76 | Fe1 | 2.73 |
| Cl17 | 0.91 | 0.050 0.875 0.400 | 0.78 | Fe4 | 2.72 |
| Cl10 | 0.91 | 0.400 0.662 0.378 | 0.75 | V2 | 2.73 |
| Cl9 | 0.91 | 0.550 0.312 0.567 | 0.77 | Fe2 | 2.67 |
| Cl7 | 0.91 | 0.975 0.600 0.244 | 0.77 | Fe1 | 2.68 |
| Cl26 | 0.91 | 0.000 0.162 0.444 | 0.79 | Fe4 | 2.69 |
| Cl23 | 0.91 | 0.550 0.112 0.311 | 0.76 | Fe4 | 2.76 |
| Cl15 | 0.91 | 0.850 0.675 0.978 | 0.78 | Cl27 | 2.89 |
| Cl22 | 0.91 | 0.750 0.812 0.789 | 0.76 | V4 | 2.72 |
| Cl28 | 0.91 | 0.350 0.675 0.833 | 0.74 | V1 | 2.92 |
| Cl6 | 0.91 | 0.125 0.300 0.722 | 0.82 | V2 | 2.82 |
| Cl31 | 0.91 | 0.425 0.175 0.033 | 0.76 | Cl11 | 2.92 |
| Cl13 | 0.91 | 0.475 0.612 0.611 | 0.77 | V1 | 2.78 |
| Cl12 | 0.91 | 0.925 0.175 0.889 | 0.75 | V3 | 2.83 |
| Cl14 | 0.91 | 0.900 0.675 0.444 | 0.81 | V2 | 2.81 |
| Cl30 | 0.91 | 0.475 0.175 0.511 | 0.80 | V4 | 2.81 |
| Cl21 | 0.91 | 0.700 0.875 0.478 | 0.78 | Fe4 | 2.70 |
| Cl4 | 0.91 | 0.400 0.112 0.756 | 0.80 | V3 | 2.82 |
| Cl29 | 0.91 | 0.050 0.112 0.678 | 0.74 | V3 | 2.71 |
| Cl11 | 0.91 | 0.100 0.300 0.967 | 0.83 | V1 | 2.91 |
| Cl16 | 0.91 | 0.200 0.800 0.178 | 0.81 | Fe3 | 2.98 |
| Cl32 | 0.91 | 0.600 0.300 0.122 | 0.80 | Fe1 | 2.94 |
| Cl5 | 0.91 | 0.125 0.375 0.411 | 0.82 | Fe2 | 2.72 |
| Cl20 | 0.91 | 0.825 0.612 0.689 | 0.81 | V1 | 2.81 |
| Cl27 | 0.91 | 0.675 0.800 0.033 | 0.84 | Cl15 | 2.87 |
| Cl3 | 0.91 | 0.600 0.338 0.800 | 0.80 | V1 | 2.81 |
| Cl18 | 0.91 | 0.925 0.125 0.222 | 0.80 | Fe3 | 2.75 |
| Cl19 | 0.91 | 0.175 0.850 0.856 | 0.77 | V3 | 2.72 |
| Cl24 | 0.91 | 0.125 0.362 0.256 | 0.80 | Fe1 | 2.79 |
| Cl2 | 0.91 | 0.350 0.612 0.167 | 0.80 | Fe1 | 2.68 |
| Cl8 | 0.91 | 0.700 0.862 0.322 | 0.82 | Fe3 | 2.79 |
| V4 | 0.83 | 0.875 0.988 0.611 | 0.50 | Cl25 | 2.05 |
| V2 | 0.83 | 0.300 0.488 0.544 | 0.50 | Cl9 | 2.04 |
| V1 | 0.83 | 0.200 0.450 0.800 | 0.52 | Cl11 | 2.07 |
| V3 | 0.82 | 0.750 0.962 0.856 | 0.53 | Cl27 | 2.11 |
| Mn1 | 0.72 | 0.250 0.512 0.011 | 0.46 | Cl28 | 2.14 |
| Mn3 | 0.72 | 0.775 0.962 0.100 | 0.47 | Cl27 | 2.15 |
| Mn4 | 0.72 | 0.275 0.975 0.000 | 0.45 | Cl16 | 2.14 |
| Mn2 | 0.72 | 0.650 0.500 0.900 | 0.46 | Cl28 | 2.08 |

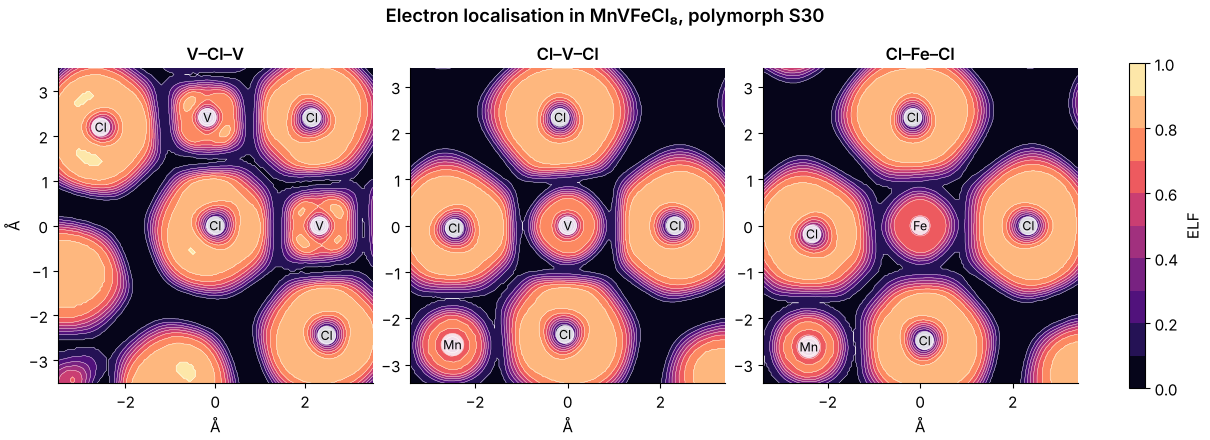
The electron localisation function of the valence electrons in planes through V–Cl–V, Cl–V–Cl and Cl–Fe–Cl. Atoms within 0.35 Å of a plane are labelled, and values inside their cores mean nothing. Any specks or ragged edges where the density is low are numerical noise.

VASP averages an electron's electrostatic energy in the smooth density over a small sphere round each nucleus. Between atoms of one element, a lower energy tends to bind the core electrons more tightly. It isn't a core level, which also feels exchange and correlation, and the true shape of the atom's own shells inside its sphere. So calculated core levels can split by more or less. These are VASP's values in eV, with the atoms in order of atomic number.

```
 average (electrostatic) potential at core
       1-150.8138       2-150.4192       3-150.5227       4-150.4247       5-150.6922
       6-150.8236       7-150.7870       8-150.4142       9-150.8067      10-150.7188
      11-150.9820      12-150.8994      13-150.8378      14-150.9135      15-150.9291
      16-150.8946      17-150.8144      18-150.4332      19-150.5280      20-150.4207
      21-150.6776      22-150.8243      23-150.7898      24-150.4137      25-150.8001
      26-150.7115      27-150.9897      28-150.8831      29-150.8483      30-150.9228
      31-150.9395      32-150.9051      33-104.0779      34-104.1532      35-104.0825
      36-104.1634      37 -95.8690      38 -95.8770      39 -95.8658      40 -95.8911
      41 -96.4261      42 -96.4634      43 -96.4308      44 -96.4452
```

| Site | Energy at the core (eV) | Below the element's mean (eV) | Madelung potential of the Bader charges (V) | Of the nominal charges (V) |
| --- | --- | --- | --- | --- |
| Mn1 | -95.869 | -0.01 | -10.34 | -16.70 |
| Mn2 | -95.877 | 0.00 | -10.28 | -12.04 |
| Mn3 | -95.866 | -0.01 | -10.34 | -17.19 |
| Mn4 | -95.891 | +0.02 | -10.31 | -12.54 |
| V1 | -104.078 | -0.04 | -13.33 | -22.76 |
| V2 | -104.153 | +0.03 | -13.66 | -26.85 |
| V3 | -104.082 | -0.04 | -13.37 | -22.95 |
| V4 | -104.163 | +0.04 | -13.60 | -26.29 |
| Fe1 | -96.426 | -0.02 | -12.96 | -22.07 |
| Fe2 | -96.463 | +0.02 | -13.08 | -19.36 |
| Fe3 | -96.431 | -0.01 | -12.94 | -22.24 |
| Fe4 | -96.445 | 0.00 | -13.09 | -18.95 |
| Cl1 | -150.814 | +0.07 | +5.85 | +3.51 |
| Cl2 | -150.419 | -0.32 | +6.27 | +5.17 |
| Cl3 | -150.523 | -0.22 | +6.57 | +16.22 |
| Cl4 | -150.425 | -0.32 | +6.50 | +16.65 |
| Cl5 | -150.692 | -0.05 | +6.13 | +9.57 |
| Cl6 | -150.824 | +0.08 | +6.46 | +18.94 |
| Cl7 | -150.787 | +0.04 | +5.97 | +3.67 |
| Cl8 | -150.414 | -0.33 | +6.12 | +3.76 |
| Cl9 | -150.807 | +0.06 | +6.12 | +13.13 |
| Cl10 | -150.719 | -0.02 | +6.07 | +7.96 |
| Cl11 | -150.982 | +0.24 | +8.15 | +14.72 |
| Cl12 | -150.899 | +0.16 | +8.11 | +15.97 |
| Cl13 | -150.838 | +0.09 | +6.46 | +17.30 |
| Cl14 | -150.913 | +0.17 | +5.96 | +10.85 |
| Cl15 | -150.929 | +0.19 | +7.95 | +10.23 |
| Cl16 | -150.895 | +0.15 | +7.66 | +7.15 |
| Cl17 | -150.814 | +0.07 | +5.93 | +4.69 |
| Cl18 | -150.433 | -0.31 | +6.26 | +4.20 |
| Cl19 | -150.528 | -0.22 | +6.53 | +15.14 |
| Cl20 | -150.421 | -0.32 | +6.57 | +16.25 |
| Cl21 | -150.678 | -0.07 | +6.06 | +10.30 |
| Cl22 | -150.824 | +0.08 | +6.59 | +18.62 |
| Cl23 | -150.790 | +0.05 | +5.85 | +2.90 |
| Cl24 | -150.414 | -0.33 | +6.07 | +3.26 |
| Cl25 | -150.800 | +0.06 | +6.24 | +13.71 |
| Cl26 | -150.712 | -0.03 | +6.00 | +8.11 |
| Cl27 | -150.990 | +0.25 | +8.08 | +13.65 |
| Cl28 | -150.883 | +0.14 | +8.03 | +15.95 |
| Cl29 | -150.848 | +0.11 | +6.43 | +18.32 |
| Cl30 | -150.923 | +0.18 | +6.09 | +11.83 |
| Cl31 | -150.940 | +0.20 | +7.98 | +9.30 |
| Cl32 | -150.905 | +0.16 | +7.79 | +7.49 |

The Madelung potentials are Ewald sums over point charges at the other nuclei. A higher one binds electrons more tightly, but it leaves out the atom's own charge and the shapes of its neighbours, so it need not follow small shifts. Their energy, E = ½ Σ qV, is -4.26 eV per atom with the Bader charges and -11.66 with the nominal ones.

## Thermal expansion and heat capacity of polymorph S30

The phonons here are calculated in the learned interatomic potential that was used for the structure search.

A harmonic crystal doesn't expand. A real one does because its frequencies change with strain, so that straining it can lower the phonons' free energy at the cost of some elastic energy. Two routes are taken. The first expands to first order about the static structure, which gives every direction. The second finds the least of the free energy over several volumes, which also gives the bulk modulus against temperature, but it keeps the static shape of the cell at each volume. Neither includes the change of frequency that the phonons' own amplitudes bring.

### Polymorph S30

The structure (P1, 44 atoms) was taken from DFT and relaxed again in the learned potential, since phonons need a structure at rest in the forces that are used. Its volume went from 22.918 to 22.813 Å³ per atom, a change of −0.5%, and the furthest that an atom moved within the cell was 0.064 Å. The conventional cell is then a = 6.191, b = 12.755 and c = 14.069 Å, with α = 65.2°, β = 89.9° and γ = 85.0°.

The force constants come from moving each of the 44 atoms of the primitive cell by ±0.02 Å along three axes, in a supercell of 1848 atoms whose shortest repeat is 37.0 Å. On a mesh of 12×6×6 wave vectors, which avoids Γ, the frequencies reach 11.35 THz and average 5.64 THz. The lowest is 0.16 THz, so none is imaginary.

The mesh's modes are spread as follows, per atom of the crystal. Each mode is divided among the elements by their shares of its kinetic energy.

| Frequency (THz) | All | Cl | V | Mn | Fe |
| --- | --- | --- | --- | --- | --- |
| 0.00 to 0.38 | 0.0016 | 0.0010 | 0.0002 | 0.0002 | 0.0002 |
| 0.38 to 0.76 | 0.0132 | 0.0084 | 0.0015 | 0.0017 | 0.0016 |
| 0.76 to 1.14 | 0.0359 | 0.0226 | 0.0038 | 0.0049 | 0.0045 |
| 1.14 to 1.51 | 0.0790 | 0.0490 | 0.0074 | 0.0132 | 0.0094 |
| 1.51 to 1.89 | 0.1154 | 0.0680 | 0.0089 | 0.0250 | 0.0135 |
| 1.89 to 2.27 | 0.1061 | 0.0616 | 0.0089 | 0.0185 | 0.0171 |
| 2.27 to 2.65 | 0.0982 | 0.0602 | 0.0092 | 0.0118 | 0.0171 |
| 2.65 to 3.03 | 0.1443 | 0.1075 | 0.0079 | 0.0186 | 0.0103 |
| 3.03 to 3.41 | 0.1858 | 0.1308 | 0.0178 | 0.0166 | 0.0206 |
| 3.41 to 3.78 | 0.1322 | 0.1012 | 0.0102 | 0.0126 | 0.0082 |
| 3.78 to 4.16 | 0.1086 | 0.0804 | 0.0074 | 0.0145 | 0.0063 |
| 4.16 to 4.54 | 0.1426 | 0.1016 | 0.0087 | 0.0186 | 0.0137 |
| 4.54 to 4.92 | 0.1172 | 0.0850 | 0.0091 | 0.0111 | 0.0119 |
| 4.92 to 5.30 | 0.1895 | 0.1413 | 0.0156 | 0.0081 | 0.0246 |
| 5.30 to 5.68 | 0.1105 | 0.0927 | 0.0060 | 0.0053 | 0.0065 |
| 5.68 to 6.05 | 0.0982 | 0.0900 | 0.0020 | 0.0038 | 0.0024 |
| 6.05 to 6.43 | 0.1062 | 0.0931 | 0.0021 | 0.0069 | 0.0041 |
| 6.43 to 6.81 | 0.0942 | 0.0825 | 0.0017 | 0.0083 | 0.0017 |
| 6.81 to 7.19 | 0.1633 | 0.1417 | 0.0045 | 0.0113 | 0.0058 |
| 7.19 to 7.57 | 0.1437 | 0.1177 | 0.0044 | 0.0143 | 0.0073 |
| 7.57 to 7.95 | 0.1053 | 0.0822 | 0.0039 | 0.0135 | 0.0058 |
| 7.95 to 8.33 | 0.0983 | 0.0739 | 0.0025 | 0.0146 | 0.0073 |
| 8.33 to 8.70 | 0.1406 | 0.1199 | 0.0039 | 0.0070 | 0.0098 |
| 8.70 to 9.08 | 0.1100 | 0.0883 | 0.0114 | 0.0023 | 0.0079 |
| 9.08 to 9.46 | 0.0881 | 0.0507 | 0.0137 | 0.0038 | 0.0198 |
| 9.46 to 9.84 | 0.0811 | 0.0466 | 0.0112 | 0.0032 | 0.0201 |
| 9.84 to 10.22 | 0.0564 | 0.0253 | 0.0208 | 0.0006 | 0.0097 |
| 10.22 to 10.60 | 0.0713 | 0.0320 | 0.0349 | 0.0014 | 0.0030 |
| 10.60 to 10.97 | 0.0457 | 0.0194 | 0.0241 | 0.0008 | 0.0014 |
| 10.97 to 11.35 | 0.0179 | 0.0074 | 0.0092 | 0.0003 | 0.0011 |

#### Heat capacity and entropy

With x = hν/kT, a mode adds k·x²eˣ/(eˣ − 1)² to the heat capacity, k[x/(eˣ − 1) − ln(1 − e⁻ˣ)] to the entropy, and hν/2 + kT ln(1 − e⁻ˣ) to the free energy. These are averaged over the mesh, and given per atom. The mean square frequency is 38.96 THz², which corresponds to a Debye temperature of (h/k)·√(5⟨ν²⟩/3) = 387 K.

| T (K) | Free energy (meV) | Energy (meV) | Entropy (k) | Cv (k) | Cv (J/(g K)) |
| --- | --- | --- | --- | --- | --- |
| 0 | 34.99 | 34.99 | 0.0000 | 0.0000 | 0.0000 |
| 30 | 34.88 | 35.27 | 0.1523 | 0.3382 | 0.0695 |
| 40 | 34.70 | 35.66 | 0.2790 | 0.5554 | 0.1141 |
| 50 | 34.39 | 36.23 | 0.4269 | 0.7791 | 0.1600 |
| 75 | 33.03 | 38.49 | 0.8447 | 1.3035 | 0.2677 |
| 100 | 30.74 | 41.77 | 1.2800 | 1.7233 | 0.3539 |
| 125 | 27.53 | 45.84 | 1.6996 | 2.0319 | 0.4173 |
| 150 | 23.44 | 50.46 | 2.0907 | 2.2530 | 0.4627 |
| 200 | 12.90 | 60.83 | 2.7806 | 2.5278 | 0.5192 |
| 250 | −0.37 | 72.07 | 3.3625 | 2.6795 | 0.5503 |
| 300 | −15.95 | 83.83 | 3.8597 | 2.7699 | 0.5689 |
| 350 | −33.53 | 95.90 | 4.2913 | 2.8274 | 0.5807 |
| 400 | −52.86 | 108.17 | 4.6716 | 2.8661 | 0.5886 |
| 450 | −73.73 | 120.58 | 5.0108 | 2.8932 | 0.5942 |
| 500 | −95.99 | 133.09 | 5.3167 | 2.9129 | 0.5982 |
| 600 | −144.17 | 158.31 | 5.8503 | 2.9390 | 0.6036 |
| 700 | −196.59 | 183.71 | 6.3046 | 2.9549 | 0.6069 |
| 800 | −252.66 | 209.22 | 6.6999 | 2.9654 | 0.6090 |
| 900 | −311.93 | 234.81 | 7.0496 | 2.9726 | 0.6105 |
| 1000 | −374.06 | 260.45 | 7.3631 | 2.9777 | 0.6116 |

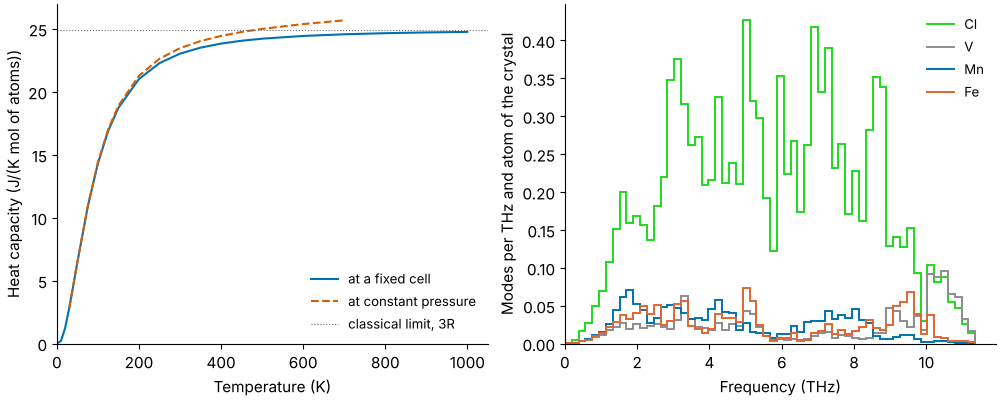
The lattice's heat capacity in S30 (left), and the density of the phonons from which it comes, divided among the elements by their shares of each mode's kinetic energy (right). The curve at constant pressure ends before the strain from warming passes 1.7% in the mean or 3% in one direction.

#### Stiffness

The cell was strained by ±0.6% in each of the six Voigt directions, with shears as engineering strains, and its atoms were relaxed each time. x, y and z are the Cartesian axes in which the conventional cell's unit vectors are a = (1.000, 0.000, 0.000), b = (0.086, 0.996, 0.000), c = (0.002, 0.421, 0.907). Stresses are in GPa, and positive in tension.

| Strain | xx | yy | zz | yz | xz | xy | Energy (meV/atom) | Largest shift (Å) |
| --- | --- | --- | --- | --- | --- | --- | --- | --- |
| +xx | 0.334 | 0.048 | 0.096 | 0.027 | −0.002 | −0.001 | 0.147 | 0.014 |
| −xx | −0.342 | −0.050 | −0.100 | −0.028 | 0.002 | 0.001 | 0.149 | 0.014 |
| +yy | 0.047 | 0.135 | 0.085 | 0.002 | −0.003 | −0.003 | 0.063 | 0.011 |
| −yy | −0.051 | −0.151 | −0.088 | −0.001 | 0.003 | 0.004 | 0.067 | 0.011 |
| +zz | 0.097 | 0.083 | 0.288 | 0.081 | 0.000 | 0.001 | 0.124 | 0.015 |
| −zz | −0.099 | −0.090 | −0.300 | −0.084 | 0.000 | −0.001 | 0.127 | 0.015 |
| +yz | 0.027 | 0.001 | 0.081 | 0.081 | −0.001 | 0.000 | 0.038 | 0.008 |
| −yz | −0.028 | −0.002 | −0.084 | −0.080 | 0.001 | 0.000 | 0.038 | 0.008 |
| +xz | −0.003 | −0.003 | −0.001 | −0.001 | 0.096 | 0.029 | 0.045 | 0.012 |
| −xz | 0.001 | 0.003 | 0.000 | 0.001 | −0.095 | −0.029 | 0.044 | 0.012 |
| +xy | −0.001 | −0.004 | 0.001 | 0.000 | 0.029 | 0.045 | 0.023 | 0.010 |
| −xy | 0.001 | 0.002 | −0.002 | 0.001 | −0.029 | −0.045 | 0.023 | 0.010 |

Each column of the stiffness is the difference between two such stresses over 0.012. So C₁₁ = (0.334 − (−0.342))/0.012 = 56.3 GPa. Making the matrix symmetric and giving it the relaxed structure's symmetry changes no entry by more than 0.1 GPa.

| C (GPa) | xx | yy | zz | yz | xz | xy |
| --- | --- | --- | --- | --- | --- | --- |
| xx | 56.3 | 8.1 | 16.3 | 4.6 | −0.4 | −0.2 |
| yy | 8.1 | 23.8 | 14.4 | 0.3 | −0.5 | −0.6 |
| zz | 16.3 | 14.4 | 48.9 | 13.8 | 0.0 | 0.2 |
| yz | 4.6 | 0.3 | 13.8 | 13.4 | −0.1 | −0.1 |
| xz | −0.4 | −0.5 | 0.0 | −0.1 | 15.9 | 4.8 |
| xy | −0.2 | −0.6 | 0.2 | −0.1 | 4.8 | 7.5 |

Its least eigenvalue is 5.3 GPa, so it resists every strain. Its inverse is the compliance S, and one over the sum of S's upper left nine entries is the static bulk modulus under even pressure, 18.4 GPa.

#### Grüneisen parameters

The force constants were calculated again in each of the twelve strained cells. A mode with eigenvector e and angular frequency ω then has γᵢ = −⟨e|∂D/∂εᵢ|e⟩/(2ω²) = −∂ln ω/∂εᵢ, where D is the dynamical matrix, and its volume parameter is the mean of γ along x, y and z. The optical modes at Γ are these. Modes within 0.005 THz share their mean. No separate long-range electric term is added to the phonons, so the splitting of longitudinal from transverse optical modes is missing at Γ and rough near it.

| Mode | THz | Mostly | γ xx | γ yy | γ zz | γ volume |
| --- | --- | --- | --- | --- | --- | --- |
| 4 | 0.75 | Cl 62% | 1.90 | 7.71 | 2.83 | 4.15 |
| 5 | 0.78 | Cl 62% | 1.65 | 7.41 | 3.00 | 4.02 |
| 6 | 1.23 | Cl 67% | 3.11 | 1.68 | 1.74 | 2.17 |
| 7 | 1.29 | Cl 67% | 2.49 | 1.98 | 1.42 | 1.96 |
| 8 | 1.39 | Cl 58% | 0.56 | 1.14 | 2.78 | 1.49 |
| 9 | 1.50 | Cl 67% | 0.89 | 2.26 | 3.04 | 2.06 |
| 10 | 1.54 | Cl 56% | 0.85 | 4.60 | 0.94 | 2.13 |
| 11 | 1.59 | Cl 66% | 0.91 | 5.10 | 1.25 | 2.42 |
| 12 | 1.70 | Cl 62% | 2.13 | 7.35 | 3.68 | 4.39 |
| 13 | 2.09 | Cl 58% | 1.20 | 0.63 | 1.33 | 1.06 |
| 14 | 2.10 | Mn 48% | 0.28 | 0.37 | 0.82 | 0.49 |
| 15 | 2.12 | Cl 48% | 0.31 | 0.41 | 0.82 | 0.51 |
| 16 | 2.13 | Cl 60% | 1.27 | 1.09 | 1.19 | 1.19 |
| 17 | 2.55 | Cl 53% | 0.18 | 0.53 | 1.41 | 0.71 |
| 18 | 2.60 | Cl 52% | 0.19 | 0.96 | 1.42 | 0.86 |
| 19 | 2.80 | Cl 63% | 0.43 | 1.06 | 2.08 | 1.19 |
| 20 | 2.82 | Cl 67% | 0.39 | 0.93 | 2.53 | 1.28 |
| 21 | 2.83 | Cl 90% | 0.88 | 1.05 | 1.25 | 1.06 |
| 22 | 2.86 | Cl 82% | 1.03 | 1.11 | 1.51 | 1.21 |
| 23 | 2.92 | Cl 88% | 0.99 | 0.89 | 1.48 | 1.12 |
| 24 | 2.95 | Cl 77% | 1.13 | 0.95 | 2.57 | 1.55 |
| 25 | 2.96 | Cl 80% | 1.13 | 0.67 | 1.44 | 1.08 |
| 26 | 2.99 | Cl 92% | 1.19 | 1.44 | 1.90 | 1.51 |
| 27 | 3.06 | Cl 68% | 0.54 | 0.99 | 1.74 | 1.09 |
| 28 | 3.08 | Cl 75% | 0.62 | 0.81 | 1.87 | 1.10 |
| 29 | 3.12 | Cl 71% | 1.32 | 0.66 | 1.65 | 1.21 |
| 30 | 3.20 | Cl 74% | 1.57 | 0.96 | 1.94 | 1.49 |
| 31 | 3.31 | Cl 58% | −0.02 | 0.58 | 1.37 | 0.65 |
| 32 | 3.32 | Cl 58% | −0.21 | 0.75 | 1.38 | 0.64 |
| 33 | 3.36 | Cl 59% | 0.42 | 0.42 | 1.38 | 0.74 |
| 34 | 3.37 | Cl 59% | 0.49 | 0.66 | 1.43 | 0.86 |
| 35 | 3.39 | Cl 70% | 0.97 | 0.66 | 1.82 | 1.15 |
| 36 | 3.42 | Cl 67% | 0.68 | 0.54 | 1.26 | 0.83 |
| 37 | 3.64 | Cl 68% | 0.69 | −0.10 | 0.71 | 0.44 |
| 38 | 3.65 | Cl 68% | 0.77 | −0.10 | 0.62 | 0.43 |
| 39 | 3.71 | Cl 86% | 1.25 | 0.68 | 0.90 | 0.94 |
| 40 | 3.74 | Cl 88% | 1.31 | 0.72 | 0.86 | 0.96 |
| 41 | 3.81 | Cl 81% | 1.25 | 0.97 | 0.89 | 1.04 |
| 42 | 3.83 | Cl 82% | 1.22 | 0.96 | 1.08 | 1.09 |
| 43 | 4.14 | Cl 68% | 1.27 | 0.78 | 1.43 | 1.16 |
| 44 | 4.16 | Cl 68% | 1.25 | 0.86 | 1.38 | 1.16 |
| 45 | 4.20 | Cl 89% | 1.63 | 0.74 | 1.33 | 1.24 |
| 46 | 4.27 | Cl 87% | 1.50 | 0.96 | 1.40 | 1.29 |
| 47 | 4.34 | Cl 73% | 0.39 | 0.61 | 1.14 | 0.71 |
| 48 | 4.35 | Cl 68% | 0.50 | 0.45 | 0.88 | 0.61 |
| 49 | 4.40 | Cl 70% | 0.61 | 0.35 | 0.76 | 0.57 |
| 50 | 4.41 | Cl 68% | 0.61 | 0.38 | 0.67 | 0.56 |
| 51 | 4.56 | Cl 70% | −3.63 | 1.63 | 4.23 | 0.74 |
| 52 | 4.57 | Cl 69% | −3.70 | 1.73 | 4.27 | 0.77 |
| 53 | 4.63 | Cl 65% | 1.07 | 0.44 | 0.66 | 0.72 |
| 54 | 4.66 | Cl 62% | 1.16 | 0.49 | 0.63 | 0.76 |
| 55 | 4.80 | Cl 73% | −0.17 | 0.48 | 1.04 | 0.45 |
| 56 | 4.83 | Cl 70% | 0.12 | 0.48 | 0.90 | 0.50 |
| 57 | 4.91 | Cl 70% | 0.27 | 0.44 | 0.47 | 0.39 |
| 58 | 4.93 | Cl 70% | 0.22 | 0.47 | 0.53 | 0.41 |
| 59 | 4.95 | Cl 64% | 0.10 | 0.08 | 0.33 | 0.17 |
| 60 | 4.97 | Cl 68% | 0.09 | 0.09 | 0.22 | 0.13 |
| 61 | 5.09 | Cl 73% | 0.13 | 0.23 | 0.41 | 0.25 |
| 62 | 5.12 | Cl 78% | 0.14 | 0.25 | 0.55 | 0.31 |
| 63 | 5.26 | Cl 81% | −0.19 | 0.77 | 1.51 | 0.70 |
| 64 | 5.30 | Cl 83% | −0.04 | 0.82 | 1.52 | 0.77 |
| 65 | 5.39 | Cl 70% | −0.10 | 0.30 | 0.70 | 0.30 |
| 66 | 5.41 | Cl 68% | −0.11 | 0.38 | 0.76 | 0.34 |
| 67 | 5.48 | Cl 83% | 0.63 | 0.34 | 0.75 | 0.57 |
| 68 | 5.50 | Cl 88% | 0.80 | 0.30 | 0.55 | 0.55 |
| 69 | 5.58 | Cl 89% | 0.59 | 0.50 | 0.98 | 0.69 |
| 70 | 5.58 | Cl 90% | 0.59 | 0.50 | 0.98 | 0.69 |
| 71 | 5.65 | Cl 83% | 0.56 | 0.23 | 1.13 | 0.64 |
| 72 | 5.68 | Cl 85% | 0.65 | 0.45 | 1.19 | 0.76 |
| 73 | 6.02 | Cl 93% | 0.55 | 0.54 | 1.16 | 0.75 |
| 74 | 6.03 | Cl 94% | 0.52 | 0.52 | 1.32 | 0.79 |
| 75 | 6.05 | Cl 92% | 0.63 | 0.59 | 1.04 | 0.75 |
| 76 | 6.09 | Cl 95% | 0.53 | 0.59 | 1.52 | 0.88 |
| 77 | 6.27 | Cl 80% | 0.83 | 0.40 | 0.86 | 0.70 |
| 78 | 6.28 | Cl 82% | 0.86 | 0.38 | 0.87 | 0.70 |
| 79 | 6.38 | Cl 90% | 0.13 | −0.27 | 0.78 | 0.21 |
| 80 | 6.40 | Cl 90% | 0.10 | −0.23 | 0.88 | 0.25 |
| 81 | 6.73 | Cl 86% | 0.87 | 0.48 | 1.06 | 0.81 |
| 82 | 6.77 | Cl 83% | 0.94 | 0.55 | 1.07 | 0.85 |
| 83 | 6.82 | Cl 90% | 0.96 | 0.41 | 0.88 | 0.75 |
| 84 | 6.84 | Cl 89% | 0.85 | 0.46 | 1.05 | 0.79 |
| 85 | 6.90 | Cl 92% | 0.98 | 0.32 | 0.63 | 0.64 |
| 86 | 6.91 | Cl 92% | 1.00 | 0.35 | 0.62 | 0.65 |
| 87 | 7.03 | Cl 79% | 0.91 | 0.22 | 0.86 | 0.66 |
| 88 | 7.06 | Cl 79% | 0.88 | 0.37 | 0.84 | 0.70 |
| 89 | 7.14 | Cl 82% | 0.98 | 0.33 | 1.09 | 0.80 |
| 90 | 7.17 | Cl 80% | 1.01 | 0.41 | 1.11 | 0.85 |
| 91 | 7.21 | Cl 92% | 0.74 | 0.49 | 0.80 | 0.68 |
| 92 | 7.22 | Cl 90% | 0.77 | 0.56 | 0.85 | 0.72 |
| 93 | 7.36 | Cl 80% | 1.43 | 0.29 | 0.77 | 0.83 |
| 94 | 7.39 | Cl 80% | 1.36 | 0.34 | 0.84 | 0.85 |
| 95 | 7.48 | Cl 86% | 0.81 | 0.34 | 0.76 | 0.64 |
| 96 | 7.49 | Cl 84% | 0.73 | 0.40 | 0.87 | 0.67 |
| 97 | 7.51 | Cl 82% | 1.18 | 0.28 | 0.77 | 0.75 |
| 98 | 7.58 | Cl 81% | 1.11 | 0.39 | 1.03 | 0.85 |
| 99 | 7.66 | Cl 68% | 1.26 | 0.42 | 0.76 | 0.81 |
| 100 | 7.68 | Cl 64% | 1.46 | 0.30 | 0.49 | 0.75 |
| 101 | 7.73 | Cl 72% | 0.93 | 0.61 | 1.32 | 0.95 |
| 102 | 7.79 | Cl 73% | 1.41 | 0.49 | 0.72 | 0.87 |
| 103 | 7.95 | Cl 83% | 0.52 | 0.43 | 0.78 | 0.58 |
| 104 | 8.00 | Cl 82% | 0.54 | 0.57 | 0.77 | 0.63 |
| 105 | 8.09 | Cl 76% | 0.44 | 0.42 | 0.90 | 0.59 |
| 106 | 8.18 | Cl 79% | 0.51 | 0.51 | 0.63 | 0.55 |
| 107 | 8.43 | Cl 90% | 0.26 | 0.24 | 0.52 | 0.34 |
| 108 | 8.46 | Cl 89% | 0.21 | 0.30 | 0.54 | 0.35 |
| 109 | 8.63 | Cl 65% | 0.69 | 0.26 | 0.95 | 0.63 |
| 110 | 8.67 | Cl 90% | 0.45 | 0.23 | 0.48 | 0.39 |
| 111 | 8.75 | Cl 88% | 0.34 | 0.27 | 0.61 | 0.41 |
| 112 | 8.77 | Cl 77% | 0.51 | 0.29 | 0.78 | 0.53 |
| 113 | 8.79 | Cl 85% | 0.47 | 0.32 | 0.66 | 0.48 |
| 114 | 8.80 | Cl 87% | 0.48 | 0.36 | 0.57 | 0.47 |
| 115 | 8.81 | Cl 91% | 0.38 | 0.31 | 0.62 | 0.44 |
| 116 | 8.86 | Cl 86% | 0.22 | 0.36 | 0.61 | 0.39 |
| 117 | 9.14 | Cl 59% | 0.21 | 0.28 | 0.74 | 0.41 |
| 118 | 9.21 | Cl 64% | −0.07 | 0.24 | 0.92 | 0.36 |
| 119 | 9.24 | Cl 57% | −0.05 | 0.14 | 0.86 | 0.32 |
| 120 | 9.27 | Cl 65% | −0.10 | 0.21 | 0.75 | 0.29 |
| 121 | 9.33 | Cl 60% | 0.41 | 0.17 | 0.41 | 0.33 |
| 122 | 9.46 | Cl 58% | 0.66 | 0.26 | 0.17 | 0.36 |
| 123 | 9.71 | Cl 57% | 0.26 | 0.29 | 0.70 | 0.42 |
| 124 | 9.82 | Cl 53% | 0.18 | 0.35 | 0.78 | 0.44 |
| 125 | 10.02 | Cl 45% | 0.63 | 0.23 | 0.66 | 0.51 |
| 126 | 10.12 | Cl 45% | 0.66 | 0.26 | 0.51 | 0.48 |
| 127 | 10.20 | Cl 46% | 0.48 | 0.17 | 0.37 | 0.34 |
| 128 | 10.29 | V 48% | 0.24 | 0.31 | 0.66 | 0.40 |
| 129 | 10.50 | V 48% | 0.09 | 0.29 | 0.74 | 0.37 |
| 130 | 10.56 | V 50% | 0.05 | 0.37 | 0.71 | 0.38 |
| 131 | 10.84 | V 53% | 0.28 | 0.03 | 0.71 | 0.34 |
| 132 | 11.37 | V 48% | 0.46 | 0.14 | 0.64 | 0.41 |

Over the whole mesh, with the branches numbered by frequency at each wave vector:

| Branch | Range (THz) | Mean γ | Its standard deviation | Heat capacity at 300 K (k) | Mostly |
| --- | --- | --- | --- | --- | --- |
| 1 | 0.16 to 1.41 | 2.31 | 0.52 | 0.998 | Cl 63% |
| 2 | 0.24 to 1.50 | 1.73 | 0.66 | 0.997 | Cl 62% |
| 3 | 0.39 to 1.58 | 2.05 | 0.62 | 0.997 | Cl 62% |
| 4 | 0.67 to 1.67 | 2.02 | 0.60 | 0.996 | Cl 62% |
| 5 | 0.76 to 1.71 | 2.10 | 0.76 | 0.996 | Cl 61% |
| 6 | 1.03 to 1.73 | 1.86 | 0.58 | 0.995 | Cl 62% |
| 7 | 1.17 to 1.78 | 1.79 | 0.69 | 0.995 | Cl 62% |
| 8 | 1.23 to 1.85 | 1.81 | 0.62 | 0.995 | Cl 61% |
| 9 | 1.29 to 1.88 | 1.61 | 0.84 | 0.994 | Cl 58% |
| 10 | 1.45 to 1.97 | 1.78 | 0.96 | 0.993 | Cl 58% |
| 11 | 1.58 to 2.05 | 1.40 | 0.60 | 0.993 | Cl 58% |
| 12 | 1.66 to 2.12 | 1.49 | 0.52 | 0.992 | Cl 58% |
| 13 | 1.88 to 2.25 | 1.01 | 0.16 | 0.991 | Cl 59% |
| 14 | 1.92 to 2.28 | 1.02 | 0.19 | 0.991 | Cl 56% |
| 15 | 2.02 to 2.41 | 0.96 | 0.17 | 0.990 | Cl 59% |
| 16 | 2.05 to 2.44 | 0.99 | 0.20 | 0.989 | Cl 58% |
| 17 | 2.13 to 2.55 | 0.98 | 0.20 | 0.988 | Cl 60% |
| 18 | 2.15 to 2.60 | 1.03 | 0.17 | 0.987 | Cl 59% |
| 19 | 2.45 to 2.71 | 1.01 | 0.24 | 0.986 | Cl 64% |
| 20 | 2.49 to 2.74 | 1.08 | 0.22 | 0.986 | Cl 64% |
| 21 | 2.58 to 2.87 | 1.22 | 0.24 | 0.984 | Cl 73% |
| 22 | 2.62 to 2.90 | 1.21 | 0.22 | 0.984 | Cl 72% |
| 23 | 2.75 to 2.94 | 1.16 | 0.22 | 0.983 | Cl 75% |
| 24 | 2.77 to 2.97 | 1.23 | 0.23 | 0.983 | Cl 75% |
| 25 | 2.86 to 3.04 | 1.15 | 0.23 | 0.982 | Cl 77% |
| 26 | 2.88 to 3.06 | 1.23 | 0.24 | 0.981 | Cl 76% |
| 27 | 2.97 to 3.10 | 1.04 | 0.10 | 0.980 | Cl 76% |
| 28 | 3.01 to 3.13 | 1.14 | 0.13 | 0.980 | Cl 77% |
| 29 | 3.10 to 3.19 | 0.94 | 0.14 | 0.979 | Cl 73% |
| 30 | 3.13 to 3.23 | 1.00 | 0.20 | 0.979 | Cl 72% |
| 31 | 3.17 to 3.34 | 0.90 | 0.12 | 0.978 | Cl 67% |
| 32 | 3.20 to 3.37 | 0.96 | 0.14 | 0.977 | Cl 68% |
| 33 | 3.29 to 3.39 | 0.80 | 0.14 | 0.977 | Cl 65% |
| 34 | 3.31 to 3.42 | 0.85 | 0.15 | 0.976 | Cl 65% |
| 35 | 3.36 to 3.62 | 0.92 | 0.28 | 0.975 | Cl 73% |
| 36 | 3.38 to 3.65 | 0.93 | 0.25 | 0.975 | Cl 73% |
| 37 | 3.44 to 3.75 | 0.94 | 0.18 | 0.973 | Cl 78% |
| 38 | 3.46 to 3.77 | 0.99 | 0.21 | 0.973 | Cl 78% |
| 39 | 3.55 to 3.85 | 0.88 | 0.09 | 0.971 | Cl 78% |
| 40 | 3.59 to 3.88 | 0.93 | 0.09 | 0.971 | Cl 78% |
| 41 | 3.64 to 4.01 | 0.89 | 0.13 | 0.969 | Cl 79% |
| 42 | 3.67 to 4.03 | 0.94 | 0.12 | 0.969 | Cl 79% |
| 43 | 3.86 to 4.14 | 0.82 | 0.16 | 0.966 | Cl 71% |
| 44 | 3.87 to 4.16 | 0.84 | 0.14 | 0.966 | Cl 71% |
| 45 | 4.01 to 4.23 | 0.87 | 0.15 | 0.964 | Cl 71% |
| 46 | 4.05 to 4.26 | 0.89 | 0.14 | 0.964 | Cl 70% |
| 47 | 4.10 to 4.33 | 0.82 | 0.12 | 0.963 | Cl 75% |
| 48 | 4.13 to 4.35 | 0.86 | 0.14 | 0.962 | Cl 75% |
| 49 | 4.26 to 4.52 | 0.75 | 0.12 | 0.960 | Cl 70% |
| 50 | 4.29 to 4.54 | 0.78 | 0.11 | 0.959 | Cl 70% |
| 51 | 4.42 to 4.57 | 0.65 | 0.11 | 0.958 | Cl 69% |
| 52 | 4.45 to 4.59 | 0.68 | 0.11 | 0.957 | Cl 69% |
| 53 | 4.61 to 4.73 | 0.65 | 0.09 | 0.955 | Cl 71% |
| 54 | 4.64 to 4.75 | 0.68 | 0.10 | 0.954 | Cl 71% |
| 55 | 4.69 to 4.91 | 0.58 | 0.12 | 0.952 | Cl 76% |
| 56 | 4.72 to 4.92 | 0.58 | 0.12 | 0.952 | Cl 75% |
| 57 | 4.89 to 5.00 | 0.40 | 0.09 | 0.950 | Cl 74% |
| 58 | 4.92 to 5.02 | 0.40 | 0.10 | 0.949 | Cl 74% |
| 59 | 4.95 to 5.05 | 0.37 | 0.16 | 0.949 | Cl 73% |
| 60 | 4.96 to 5.06 | 0.38 | 0.14 | 0.948 | Cl 74% |
| 61 | 5.06 to 5.14 | 0.45 | 0.14 | 0.946 | Cl 77% |
| 62 | 5.07 to 5.16 | 0.49 | 0.13 | 0.946 | Cl 78% |
| 63 | 5.17 to 5.29 | 0.49 | 0.18 | 0.944 | Cl 73% |
| 64 | 5.19 to 5.31 | 0.53 | 0.17 | 0.944 | Cl 72% |
| 65 | 5.22 to 5.39 | 0.55 | 0.16 | 0.942 | Cl 80% |
| 66 | 5.25 to 5.42 | 0.58 | 0.15 | 0.941 | Cl 81% |
| 67 | 5.30 to 5.50 | 0.59 | 0.07 | 0.940 | Cl 84% |
| 68 | 5.31 to 5.52 | 0.59 | 0.06 | 0.939 | Cl 84% |
| 69 | 5.56 to 5.76 | 0.69 | 0.10 | 0.935 | Cl 86% |
| 70 | 5.58 to 5.78 | 0.71 | 0.11 | 0.935 | Cl 86% |
| 71 | 5.67 to 5.96 | 0.63 | 0.08 | 0.930 | Cl 91% |
| 72 | 5.70 to 5.99 | 0.66 | 0.09 | 0.929 | Cl 91% |
| 73 | 5.94 to 6.13 | 0.65 | 0.09 | 0.926 | Cl 92% |
| 74 | 5.96 to 6.16 | 0.66 | 0.10 | 0.926 | Cl 92% |
| 75 | 6.00 to 6.23 | 0.70 | 0.06 | 0.924 | Cl 90% |
| 76 | 6.05 to 6.27 | 0.72 | 0.06 | 0.923 | Cl 90% |
| 77 | 6.27 to 6.52 | 0.68 | 0.07 | 0.918 | Cl 85% |
| 78 | 6.28 to 6.54 | 0.70 | 0.10 | 0.918 | Cl 85% |
| 79 | 6.38 to 6.59 | 0.52 | 0.21 | 0.915 | Cl 89% |
| 80 | 6.39 to 6.61 | 0.56 | 0.19 | 0.915 | Cl 88% |
| 81 | 6.61 to 6.74 | 0.73 | 0.04 | 0.910 | Cl 87% |
| 82 | 6.64 to 6.77 | 0.76 | 0.05 | 0.909 | Cl 87% |
| 83 | 6.77 to 6.87 | 0.72 | 0.04 | 0.907 | Cl 89% |
| 84 | 6.78 to 6.92 | 0.75 | 0.03 | 0.906 | Cl 89% |
| 85 | 6.84 to 6.95 | 0.76 | 0.04 | 0.904 | Cl 89% |
| 86 | 6.86 to 6.99 | 0.76 | 0.04 | 0.903 | Cl 89% |
| 87 | 6.91 to 7.10 | 0.75 | 0.04 | 0.901 | Cl 84% |
| 88 | 6.93 to 7.13 | 0.77 | 0.05 | 0.901 | Cl 85% |
| 89 | 7.07 to 7.20 | 0.75 | 0.07 | 0.898 | Cl 86% |
| 90 | 7.11 to 7.24 | 0.77 | 0.07 | 0.897 | Cl 85% |
| 91 | 7.18 to 7.28 | 0.77 | 0.06 | 0.896 | Cl 84% |
| 92 | 7.19 to 7.30 | 0.78 | 0.06 | 0.895 | Cl 83% |
| 93 | 7.28 to 7.37 | 0.83 | 0.04 | 0.893 | Cl 80% |
| 94 | 7.32 to 7.40 | 0.83 | 0.05 | 0.892 | Cl 81% |
| 95 | 7.42 to 7.54 | 0.74 | 0.04 | 0.889 | Cl 81% |
| 96 | 7.47 to 7.57 | 0.76 | 0.05 | 0.888 | Cl 82% |
| 97 | 7.52 to 7.77 | 0.62 | 0.07 | 0.884 | Cl 84% |
| 98 | 7.56 to 7.79 | 0.64 | 0.07 | 0.884 | Cl 84% |
| 99 | 7.67 to 7.88 | 0.68 | 0.04 | 0.881 | Cl 75% |
| 100 | 7.69 to 7.92 | 0.71 | 0.06 | 0.880 | Cl 74% |
| 101 | 7.72 to 8.02 | 0.68 | 0.11 | 0.877 | Cl 74% |
| 102 | 7.77 to 8.11 | 0.68 | 0.09 | 0.875 | Cl 75% |
| 103 | 7.95 to 8.30 | 0.62 | 0.03 | 0.871 | Cl 76% |
| 104 | 7.99 to 8.35 | 0.60 | 0.05 | 0.870 | Cl 76% |
| 105 | 8.05 to 8.36 | 0.55 | 0.05 | 0.867 | Cl 72% |
| 106 | 8.15 to 8.40 | 0.53 | 0.05 | 0.865 | Cl 75% |
| 107 | 8.40 to 8.44 | 0.40 | 0.04 | 0.862 | Cl 86% |
| 108 | 8.41 to 8.47 | 0.43 | 0.06 | 0.861 | Cl 84% |
| 109 | 8.56 to 8.66 | 0.49 | 0.04 | 0.856 | Cl 86% |
| 110 | 8.59 to 8.70 | 0.48 | 0.04 | 0.855 | Cl 86% |
| 111 | 8.63 to 8.74 | 0.43 | 0.03 | 0.854 | Cl 91% |
| 112 | 8.64 to 8.77 | 0.43 | 0.02 | 0.853 | Cl 92% |
| 113 | 8.77 to 8.80 | 0.39 | 0.02 | 0.850 | Cl 93% |
| 114 | 8.80 to 8.83 | 0.42 | 0.04 | 0.850 | Cl 92% |
| 115 | 8.81 to 9.03 | 0.40 | 0.11 | 0.845 | Cl 66% |
| 116 | 8.82 to 9.12 | 0.39 | 0.09 | 0.844 | Cl 66% |
| 117 | 9.05 to 9.22 | 0.38 | 0.06 | 0.840 | Cl 58% |
| 118 | 9.11 to 9.30 | 0.35 | 0.05 | 0.838 | Cl 58% |
| 119 | 9.19 to 9.46 | 0.33 | 0.05 | 0.833 | Cl 56% |
| 120 | 9.27 to 9.55 | 0.37 | 0.04 | 0.831 | Cl 58% |
| 121 | 9.33 to 9.61 | 0.38 | 0.04 | 0.828 | Cl 61% |
| 122 | 9.46 to 9.66 | 0.37 | 0.04 | 0.826 | Cl 61% |
| 123 | 9.60 to 9.85 | 0.43 | 0.02 | 0.821 | Cl 54% |
| 124 | 9.69 to 9.94 | 0.43 | 0.02 | 0.817 | Cl 52% |
| 125 | 10.02 to 10.09 | 0.51 | 0.01 | 0.810 | Cl 44% |
| 126 | 10.10 to 10.19 | 0.51 | 0.02 | 0.807 | Cl 44% |
| 127 | 10.20 to 10.41 | 0.35 | 0.02 | 0.801 | V 48% |
| 128 | 10.30 to 10.46 | 0.38 | 0.03 | 0.798 | V 49% |
| 129 | 10.43 to 10.62 | 0.35 | 0.03 | 0.793 | V 50% |
| 130 | 10.53 to 10.71 | 0.36 | 0.03 | 0.791 | V 50% |
| 131 | 10.72 to 11.13 | 0.34 | 0.04 | 0.782 | V 53% |
| 132 | 10.85 to 11.35 | 0.41 | 0.02 | 0.776 | V 53% |

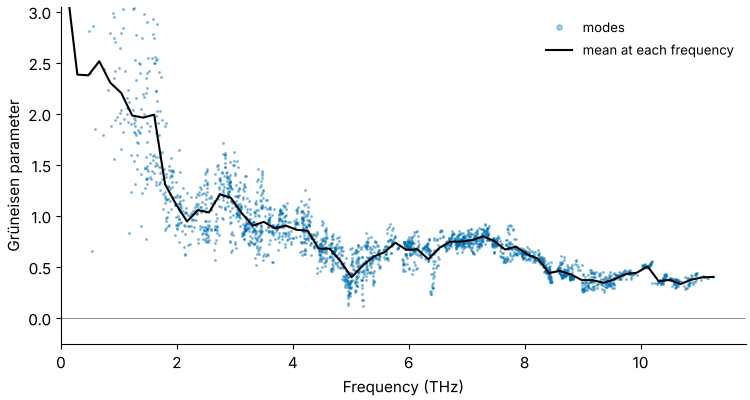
The volume Grüneisen parameters of 2,500 modes of S30 picked at random from the mesh, of which 12 lie outside the plot. A positive one softens as the crystal swells. Modes with a negative one hold 0.0% of the heat capacity at 300 K.

#### Expansion to first order

Warming at a fixed cell builds up a thermal pressure, positive in compression, whose slope with temperature is Σ c·γᵢ/V over the modes, where c is a mode's heat capacity. Letting the cell yield turns that into α = S·Σ c·γ/V. At 300 K, Cv = 2.7699 k per atom and V = 22.813 Å³ per atom, so Cv/V = 1.6764 MPa/K.

| Direction | γ, weighted by heat capacity | Thermal pressure's slope (MPa/K) | α (10⁻⁶/K) |
| --- | --- | --- | --- |
| xx | 0.573 | 0.961 | 4.24 |
| yy | 0.732 | 1.227 | 29.56 |
| zz | 1.147 | 1.923 | 33.85 |
| yz | 0.162 | 0.271 | −16.69 |
| xz | −0.169 | −0.283 | −19.00 |
| xy | −0.027 | −0.045 | 7.43 |

The first three add up to a volume coefficient of 67.7×10⁻⁶/K, and the shears are engineering strains. The tensor's principal values are 1.4, 23.4, 42.8×10⁻⁶/K. Zero-point motion alone swells the static cell by 0.70% in volume. The heat capacity at constant pressure adds T·V·α·C·α, which is 0.0525 k per atom at 300 K.

| T (K) | γ = αBV/Cv | α along a (10⁻⁶/K) | along b | along c | α volume | Volume over the static one (%) | Cp (J/(K mol of atoms)) |
| --- | --- | --- | --- | --- | --- | --- | --- |
| 30 | 1.676 | −0.10 | 12.35 | 3.74 | 18.69 | 0.724 | 2.815 |
| 40 | 1.404 | −0.07 | 16.00 | 6.46 | 25.70 | 0.747 | 4.625 |
| 50 | 1.232 | 0.07 | 18.72 | 9.09 | 31.65 | 0.775 | 6.493 |
| 75 | 1.002 | 0.79 | 23.06 | 14.54 | 43.05 | 0.870 | 10.880 |
| 100 | 0.894 | 1.66 | 25.51 | 18.36 | 50.82 | 0.988 | 14.408 |
| 125 | 0.837 | 2.38 | 27.01 | 20.96 | 56.08 | 1.122 | 17.017 |
| 150 | 0.803 | 2.93 | 27.98 | 22.73 | 59.67 | 1.267 | 18.900 |
| 200 | 0.768 | 3.62 | 29.10 | 24.87 | 63.98 | 1.577 | 21.276 |
| 250 | 0.750 | 4.01 | 29.68 | 26.01 | 66.30 | 1.903 | 22.627 |
| 300 | 0.741 | 4.25 | 30.01 | 26.69 | 67.66 | 2.238 | 23.467 |
| 350 | 0.735 | 4.39 | 30.22 | 27.11 | 68.51 | 2.579 | 24.032 |
| 400 | 0.731 | 4.49 | 30.36 | 27.40 | 69.09 | 2.923 | 24.438 |
| 450 | 0.728 | 4.56 | 30.46 | 27.60 | 69.49 | 3.270 | 24.748 |
| 500 | 0.727 | 4.62 | 30.53 | 27.74 | 69.78 | 3.618 | 24.996 |
| 600 | 0.724 | 4.68 | 30.62 | 27.93 | 70.16 | 4.318 | 25.379 |
| 700 | 0.723 | 4.72 | 30.68 | 28.05 | 70.40 | 5.020 | 25.677 |

Under 30 K the mesh is too coarse for the few modes that count. By 800 K the strain from warming has passed 1.7% in the mean or 3% in one direction, and a theory of first order gives no value.

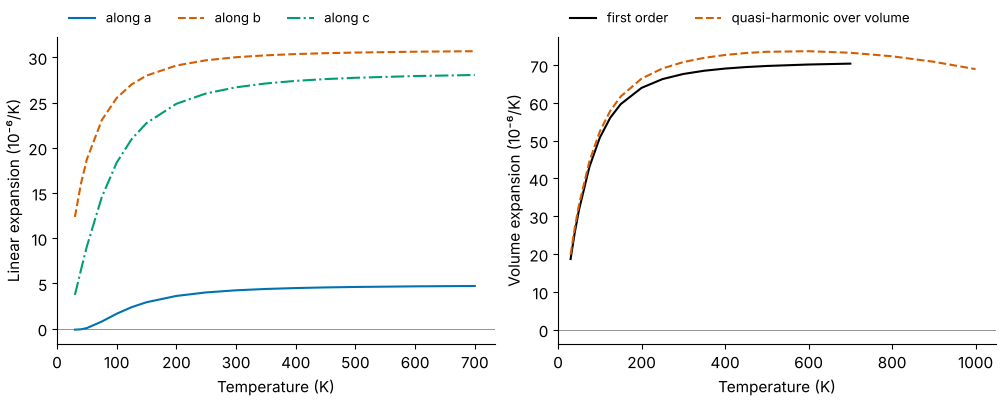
The coefficients of thermal expansion of S30, along the conventional cell's axes to first order (left) and of its volume (right). The first-order curves end before the strain from warming passes 1.7% in the mean or 3% in one direction. The quasi-harmonic curve ends where its least free energy leaves the volumes in the fit, or at 1,000 K.

#### The quasi-harmonic approximation over volume

At each of these volumes the cell's shape and the atoms were relaxed in the static potential, and the phonons were calculated again. Energies are in meV per atom, the static one being measured from the static minimum.

| Change (%) | Volume (Å³/atom) | Static energy | Static pressure (GPa) | Lowest mode (THz) | Mean (THz) | Phonons' free energy at 0 K | 300 K | 600 K | 900 K | In the fit |
| --- | --- | --- | --- | --- | --- | --- | --- | --- | --- | --- |
| −3.5 | 22.014 | 1.82 | 0.777 | 0.18 | 5.758 | 35.72 | −13.75 | −139.94 | −305.63 | yes |
| −2.0 | 22.356 | 0.56 | 0.410 | 0.17 | 5.705 | 35.39 | −14.73 | −141.82 | −308.43 | yes |
| −1.0 | 22.585 | 0.14 | 0.194 | 0.16 | 5.672 | 35.18 | −15.36 | −143.03 | −310.22 | yes |
| 0.0 | 22.813 | 0.00 | 0.000 | 0.15 | 5.641 | 34.99 | −15.95 | −144.17 | −311.93 | yes |
| 1.0 | 23.041 | 0.13 | −0.173 | 0.15 | 5.612 | 34.82 | −16.53 | −145.28 | −313.59 | yes |
| 2.0 | 23.269 | 0.48 | −0.327 | 0.14 | 5.586 | 34.65 | −17.08 | −146.35 | −315.18 | yes |
| 3.5 | 23.611 | 1.40 | −0.521 | 0.12 | 5.550 | 34.43 | −17.87 | −147.88 | −317.46 | yes |
| 5.0 | 23.953 | 2.68 | −0.675 | 0.11 | 5.519 | 34.24 | −18.57 | −149.25 | −319.51 | yes |
| 7.0 | 24.410 | 4.83 | −0.825 | 0.09 | 5.486 | 34.03 | −19.42 | −150.89 | −321.95 | yes |
| 9.5 | 24.980 | 7.98 | −0.934 | 0.07 | 5.456 | 33.85 | −20.30 | −152.61 | −324.52 | yes |

The static energy is fitted by a third-order Birch–Murnaghan curve, which gives the calculated pressures within 0.02 GPa, and the phonons' free energy by a parabola, which misses it at 300 K by at most 0.015 meV per atom. Their sum F is least at the equilibrium volume. There B = V·∂²F/∂V², α = (∂s/∂V)/B with s the entropy, and Cp = Cv + T·V·B·α².

| T (K) | Volume (Å³/atom) | B (GPa) | α volume (10⁻⁶/K) | The same to first order | Cp (J/(K mol of atoms)) |
| --- | --- | --- | --- | --- | --- |
| 0 | 22.9676 | 17.9 | 0.0 | 0.0 | 0.000 |
| 50 | 22.9854 | 17.7 | 33.0 | 31.6 | 6.545 |
| 75 | 23.0077 | 17.6 | 44.5 | 43.0 | 10.934 |
| 100 | 23.0359 | 17.4 | 52.4 | 50.8 | 14.456 |
| 125 | 23.0677 | 17.2 | 57.9 | 56.1 | 17.053 |
| 150 | 23.1018 | 17.0 | 61.7 | 59.7 | 18.922 |
| 200 | 23.1767 | 16.6 | 66.4 | 64.0 | 21.269 |
| 250 | 23.2553 | 16.3 | 69.1 | 66.3 | 22.590 |
| 300 | 23.3369 | 15.9 | 70.8 | 67.7 | 23.399 |
| 350 | 23.4206 | 15.5 | 71.9 | 68.5 | 23.934 |
| 400 | 23.5052 | 15.2 | 72.7 | 69.1 | 24.309 |
| 450 | 23.5912 | 14.9 | 73.2 | 69.5 | 24.587 |
| 500 | 23.6779 | 14.5 | 73.5 | 69.8 | 24.800 |
| 600 | 23.8529 | 14.0 | 73.7 | 70.2 | 25.106 |
| 700 | 24.0286 | 13.5 | 73.3 | 70.4 | 25.314 |
| 800 | 24.2043 | 13.0 | 72.3 | none | 25.461 |
| 900 | 24.3786 | 12.7 | 70.9 | none | 25.565 |
| 1000 | 24.5498 | 12.4 | 68.9 | none | 25.635 |

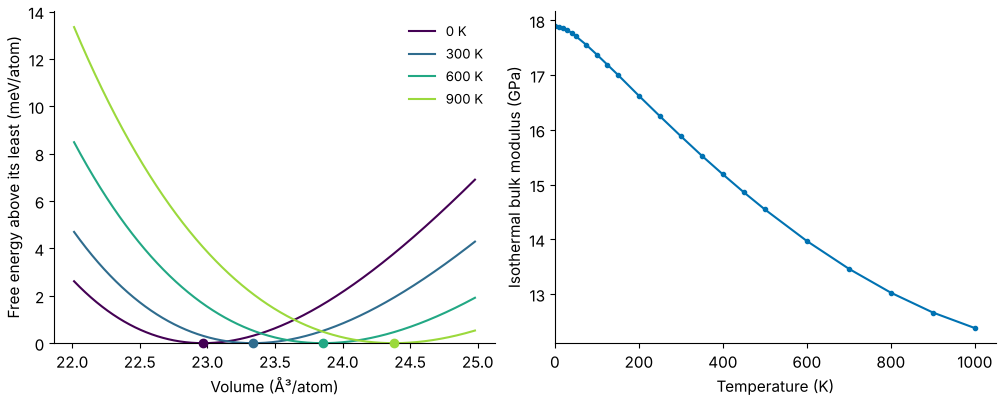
The fitted quasi-harmonic free energy of S30 against volume, each curve measured from its own lowest value, with a dot on each minimum that lies inside the range (left). The bulk modulus is the curvature at the minimum (right).

#### Error bars

The first-order calculation was repeated with a supercell of 792 atoms, a mesh of 8×4×4 and strains of ±1.0%. Its lowest mode is 0.23 THz. At 300 K the two runs give the following.

| Run | α along a (10⁻⁶/K) | along b | along c | α volume | γ = αBV/Cv | Static B (GPa) | Cp (J/(K mol of atoms)) | Entropy (J/(K mol of atoms)) |
| --- | --- | --- | --- | --- | --- | --- | --- | --- |
| Main | 4.25 | 30.01 | 26.69 | 67.66 | 0.74 | 18.36 | 23.47 | 32.09 |
| Repeated | 3.93 | 29.88 | 26.98 | 67.71 | 0.74 | 18.40 | 23.47 | 32.09 |

The fit over volume was repeated without an outer volume.

| Fit | B (GPa) | α volume (10⁻⁶/K) |
| --- | --- | --- |
| All volumes | 15.88 | 70.80 |
| Without the smallest | 16.01 | 70.53 |
| Without the largest | 15.84 | 71.22 |

| Value | Source | Arithmetic | Change |
| --- | --- | --- | --- |
| Volume expansion, first order (10⁻⁶/K) | supercell, mesh and strain | 67.71 − 67.66 | 0.05 |
| Volume expansion, first order (10⁻⁶/K) | the two theories | 70.80 − 67.66 | 3.14 |
| Volume expansion, quasi-harmonic over volume (10⁻⁶/K) | the two theories | 67.66 − 70.80 | −3.14 |
| Volume expansion, quasi-harmonic over volume (10⁻⁶/K) | the fit's range | 71.22 − 70.80 | 0.42 |
| Grüneisen parameter, αBV/Cv | supercell, mesh and strain | 0.74 − 0.74 | 0.00 |
| Grüneisen parameter, αBV/Cv | the two theories | 3.14 × 0.0109, which is BV/Cv in 10⁶ K | 0.03 |
| Cp (J/(K mol of atoms)) | supercell, mesh and strain | 23.47 − 23.47 | 0.00 |
| Cp (J/(K mol of atoms)) | the expansion's bar | 2 × 3.14/67.66 × 0.44, which is Cp − Cv | 0.04 |
| Vibrational entropy (J/(K mol of atoms)) | supercell, mesh and strain | 32.09 − 32.09 | 0.00 |
| Static bulk modulus (GPa) | supercell, mesh and strain | 18.40 − 18.36 | 0.04 |
| Bulk modulus, quasi-harmonic over volume (GPa) | the fit's range | 16.01 − 15.88 | 0.13 |

A value's bar is the root of the sum of the squares of its changes, and at least one in the last place that is printed.

### The polymorph's values

| At 300 K | Value | Error bar | The bar covers |
| --- | --- | --- | --- |
| Volume expansion, first order (10⁻⁶/K) | 67.7 | ±3.1 | supercell, mesh and strain; the two theories |
| Volume expansion, quasi-harmonic over volume (10⁻⁶/K) | 70.8 | ±3.2 | the two theories; the fit's range |
| Grüneisen parameter, αBV/Cv | 0.74 | ±0.03 | supercell, mesh and strain; the two theories |
| Cp (J/(K mol of atoms)) | 23.47 | ±0.04 | supercell, mesh and strain; the expansion's bar |
| Vibrational entropy (J/(K mol of atoms)) | 32.09 | ±0.01 | supercell, mesh and strain |
| Static bulk modulus (GPa) | 18.4 | ±0.1 | supercell, mesh and strain |
| Bulk modulus, quasi-harmonic over volume (GPa) | 15.9 | ±0.1 | the fit's range |
| Cp (J/(g K)) | 0.580 | ±0.001 | supercell, mesh and strain; the expansion's bar |
| Debye temperature of the hot limit, from the mean square frequency (K) | 387 | not calculated | nothing |

The linear expansion of S30 at 300 K, to first order and in 10⁻⁶/K, is:

| Run | Along a | Along b | Along c | Least principal value | Middle | Greatest |
| --- | --- | --- | --- | --- | --- | --- |
| Main | 4.2 | 30.0 | 26.7 | 1.4 | 23.4 | 42.8 |
| Repeated with other settings | 3.9 | 29.9 | 27.0 | 0.8 | 23.3 | 43.5 |

As a test, six supercells were drawn from the harmonic phonons' own distribution of displacements, with zero-point motion. This is the rms force that the harmonic constants miss in them, as a share of the whole, at the first of 100, 300 and 600 K where it passes 40%. The test's supercell is smaller than the phonons', and has harmonic constants of its own. A large share need not shift an element's mean frequency much.

| T (K) | All atoms of S30 | Cl | V | Mn | Fe |
| --- | --- | --- | --- | --- | --- |
| 600 | 38% | 37% | 35% | 41% | 41% |

No bar covers anharmonicity beyond the quasi-harmonic level or the functional's error. The potential has no spins, so magnetic order, its heat capacity and its coupling to the lattice are left out. For Mn in S30 41% of the rms force isn't harmonic at 600 K, so that element's motion is rough from there. No separate long-range electric term is added to the phonons, so the splitting of longitudinal from transverse optical modes is missing at Γ and rough near it. Values above room temperature assume that the phase survives.

## Inelastic neutron scattering of polymorph S30

The phonons here are calculated in the learned interatomic potential that was used for the structure search.

A neutron that creates a phonon loses that phonon's energy, so the scattering at each momentum transfer Q maps the spectrum. For one mode of angular frequency ω and eigenvector e, the strength is |Σ b·exp(−Q·U·Q/2)·(Q·e)/√m|²·(n + 1)·ħ/(2ω). Σ runs over the primitive cell's N atoms, b is the natural element's coherent scattering length in pymatgen's table, U the atom's mean square displacement, m its mass and n the mode's occupation. The dynamical matrix is taken at Q with the atoms' positions in its phases, so e already holds the phase factor through which the atoms interfere. S(Q, E) is the sum of the strengths in an energy bin, averaged over the directions of Q, and divided by N and by the bin's width. Modes under 0.1 THz are left out.

### Polymorph S30

The phonons are the learned potential's, from a supercell of 1848 atoms. In each of 40 shells of Q, 0.25 1/Å thick, 100 vectors were drawn at random. The table gives S(Q, E) in thousandths of fm² per meV and atom, averaged over ranges of Q in 1/Å. Empty rows are skipped. Below the optical modes the scattering comes from few of the vectors, and is the least sure. Warming fills the low modes, but its thermal factor also weakens every one-phonon line, so the warm spectrum can lie under the cold one at high energies.

| Energy (meV) | 20 K, Q 0 to 2 | 20 K, Q 2 to 4 | 20 K, Q 4 to 6 | 20 K, Q 6 to 8 | 20 K, Q 8 to 10 | 300 K, Q 2 to 10 |
| --- | --- | --- | --- | --- | --- | --- |
| 0.0 to 1.2 | 0.5 | 2.8 | 244.6 | 44.7 | 215.0 | 753.6 |
| 1.2 to 2.4 | 1.5 | 26.1 | 79.2 | 170.2 | 491.5 | 739.3 |
| 2.4 to 3.7 | 2.6 | 49.3 | 168.7 | 257.3 | 573.7 | 861.0 |
| 3.7 to 4.9 | 3.8 | 67.2 | 193.0 | 406.1 | 622.2 | 882.1 |
| 4.9 to 6.1 | 9.5 | 115.4 | 252.8 | 505.5 | 765.6 | 942.5 |
| 6.1 to 7.3 | 16.5 | 108.1 | 320.1 | 607.5 | 984.7 | 963.0 |
| 7.3 to 8.5 | 10.7 | 102.2 | 247.0 | 452.8 | 564.7 | 603.0 |
| 8.5 to 9.8 | 9.1 | 81.8 | 193.1 | 343.1 | 492.9 | 436.1 |
| 9.8 to 11.0 | 9.2 | 83.7 | 228.6 | 368.7 | 556.5 | 424.7 |
| 11.0 to 12.2 | 12.4 | 95.4 | 256.9 | 432.1 | 658.5 | 432.1 |
| 12.2 to 13.4 | 13.8 | 113.9 | 292.4 | 525.0 | 799.2 | 484.2 |
| 13.4 to 14.6 | 12.0 | 92.9 | 212.7 | 390.2 | 569.5 | 337.9 |
| 14.6 to 15.9 | 9.9 | 78.5 | 187.6 | 324.3 | 471.2 | 264.8 |
| 15.9 to 17.1 | 6.9 | 50.9 | 134.8 | 225.3 | 318.9 | 175.2 |
| 17.1 to 18.3 | 9.3 | 71.1 | 170.0 | 295.3 | 443.8 | 226.3 |
| 18.3 to 19.5 | 8.1 | 57.5 | 148.1 | 263.5 | 390.6 | 195.8 |
| 19.5 to 20.8 | 8.6 | 74.2 | 176.5 | 326.3 | 469.6 | 229.0 |
| 20.8 to 22.0 | 8.4 | 71.5 | 161.8 | 292.9 | 439.8 | 205.7 |
| 22.0 to 23.2 | 4.9 | 42.7 | 102.6 | 194.1 | 280.5 | 132.0 |
| 23.2 to 24.4 | 4.2 | 25.8 | 65.4 | 124.4 | 180.8 | 81.6 |
| 24.4 to 25.6 | 7.0 | 51.7 | 138.4 | 241.1 | 352.2 | 157.1 |
| 25.6 to 26.9 | 5.4 | 39.7 | 90.3 | 172.9 | 258.0 | 109.3 |
| 26.9 to 28.1 | 5.1 | 28.5 | 78.4 | 132.0 | 200.4 | 83.3 |
| 28.1 to 29.3 | 8.3 | 51.8 | 139.9 | 251.9 | 358.1 | 148.5 |
| 29.3 to 30.5 | 7.5 | 52.7 | 134.7 | 231.7 | 347.6 | 137.6 |
| 30.5 to 31.7 | 4.9 | 30.6 | 80.4 | 143.0 | 208.6 | 80.0 |
| 31.7 to 33.0 | 4.8 | 30.3 | 74.6 | 136.3 | 196.6 | 73.4 |
| 33.0 to 34.2 | 4.3 | 22.8 | 63.2 | 107.4 | 162.5 | 58.2 |
| 34.2 to 35.4 | 5.0 | 26.6 | 65.1 | 120.2 | 173.1 | 63.8 |
| 35.4 to 36.6 | 10.1 | 48.2 | 122.0 | 228.6 | 317.1 | 117.6 |
| 36.6 to 37.8 | 2.8 | 13.9 | 42.4 | 73.9 | 108.6 | 38.2 |
| 37.8 to 39.1 | 3.5 | 14.9 | 43.5 | 79.3 | 106.8 | 38.5 |
| 39.1 to 40.3 | 4.2 | 15.9 | 47.2 | 84.7 | 113.8 | 41.3 |
| 40.3 to 41.5 | 1.6 | 5.8 | 17.7 | 33.3 | 50.6 | 16.4 |
| 41.5 to 42.7 | 1.7 | 9.1 | 25.1 | 40.7 | 61.6 | 20.9 |
| 42.7 to 43.9 | 1.6 | 9.5 | 27.6 | 46.6 | 73.0 | 23.4 |
| 43.9 to 45.2 | 0.7 | 3.8 | 10.4 | 19.6 | 26.4 | 8.9 |
| 45.2 to 46.4 | 0.4 | 2.1 | 7.5 | 12.3 | 19.9 | 6.0 |
| 46.4 to 47.6 | 0.0 | 0.3 | 1.0 | 2.9 | 3.5 | 1.1 |

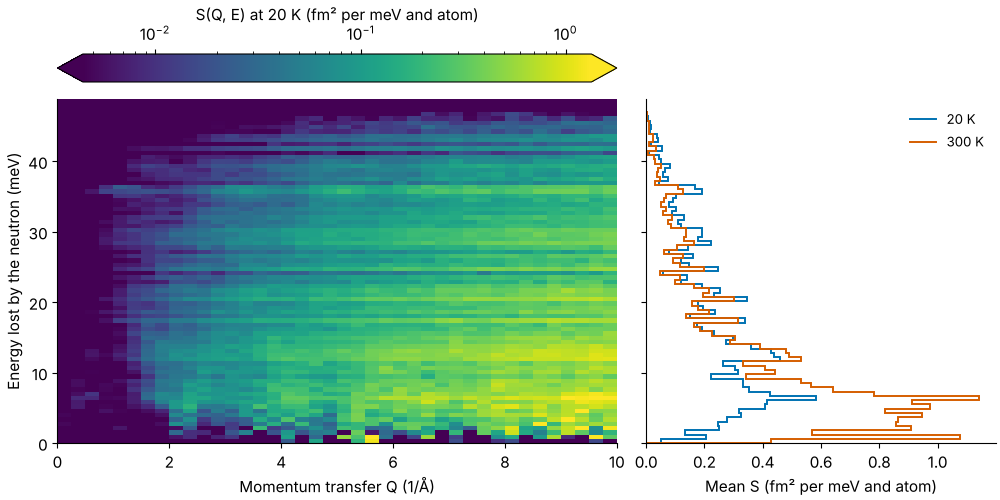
The coherent one-phonon scattering by a powder of S30 at 20 K (left, on a logarithmic scale), and its mean over Q from 2 to 10 1/Å at two temperatures (right). The speckle comes from sampling 100 vectors in each shell of Q.

These are the peaks of the mean spectrum at 20 K. A peak is a bin, 0.61 meV wide, that stands over three combined standard errors above the dip between it and any higher one. The search starts after the first bin that lies wholly above 0.1 THz, and at most the ten highest are listed.

| Energy (meV) | THz | S (fm² per meV and atom) | Standard error of S over ten batches of directions |
| --- | --- | --- | --- |
| 6.4 | 1.55 | 0.5840 | ±0.0265 |
| 10.1 | 2.43 | 0.3137 | ±0.0101 |
| 11.9 | 2.88 | 0.4586 | ±0.0090 |
| 15.0 | 3.62 | 0.2994 | ±0.0055 |
| 17.4 | 4.21 | 0.3401 | ±0.0069 |
| 18.6 | 4.50 | 0.2361 | ±0.0063 |
| 20.4 | 4.94 | 0.3465 | ±0.0064 |
| 21.7 | 5.24 | 0.2516 | ±0.0037 |
| 24.7 | 5.98 | 0.2456 | ±0.0047 |
| 28.4 | 6.86 | 0.2228 | ±0.0047 |

### Limits

As a test, six supercells were drawn from the harmonic phonons' own distribution of displacements, with zero-point motion. This is the rms force that the harmonic constants miss in them, as a share of the whole, at the first of 100, 300 and 600 K where it passes 40%. The test's supercell is smaller than the phonons', and has harmonic constants of its own. A large share need not shift an element's mean frequency much.

| T (K) | All atoms of S30 | Cl | V | Mn | Fe |
| --- | --- | --- | --- | --- | --- |
| 600 | 38% | 37% | 35% | 41% | 41% |

The bars cover the sampling alone. Incoherent scattering, absorption, scattering by several phonons and the modes' widths are left out, as is which Q and E an instrument can reach. For Mn in S30 41% of the rms force isn't harmonic at 600 K, so that element's motion is rough from there. No separate long-range electric term is added to the phonons, so the splitting of longitudinal from transverse optical modes is missing at Γ and rough near it. The potential has no spins, and magnetic scattering is left out.

## Powder patterns and thermal motion of polymorph S30

DFT here is VASP in r²SCAN+rVV10.

The phonons here are calculated in the learned interatomic potential that was used for the structure search.

A powder pattern is how a laboratory would recognise the phase. The lines' places follow from the cell by Bragg's law, λ = 2d sin θ, and their strengths from the structure factor F = Σ f·exp(−2π² g·U·g)·exp(2πi g·r), summed over the atoms. Here g is the reciprocal vector of length 1/d, r an atom's place, U its tensor of mean square displacements, and f its scattering strength. For X-rays f starts at the atomic number and falls with sin θ/λ, and for neutrons it's a fixed length, which doesn't grow with the atomic number. Both come from standard tables for neutral, natural atoms. The wavelength is set to λ = 1.5406 Å (copper Kα₁) throughout.

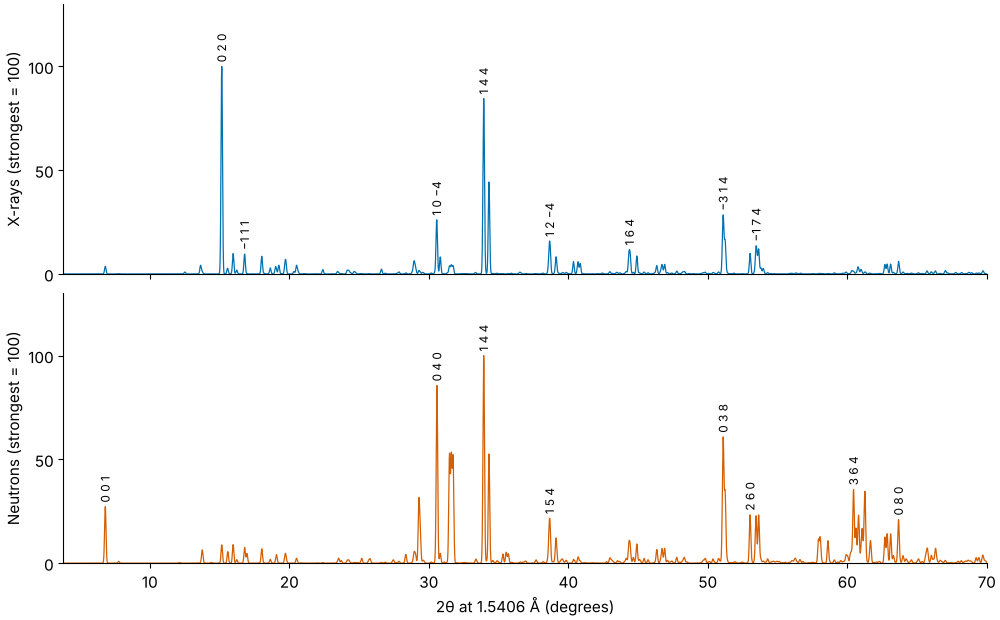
The calculated powder pattern of S30, for X-rays (top) and neutrons (bottom). Lines are given a full width of 0.12°, and some strong peaks are labelled, in the conventional cell of S30, by the reflection that adds the most at their top.

### Polymorph S30

DFT's static cell, in P1, has a = 6.164, b = 12.802 and c = 14.167 Å, with α = 65.0°, β = 89.9° and γ = 84.9°. The thermal strain comes from the learned potential's phonons in twelve strained cells. To first order it is the elastic compliance times Σ E·γ/V, where E is a mode's energy with its zero-point part, γ its Grüneisen tensor and V the volume. At 300 K that gives 0.16%, 0.95% and 0.90% along a, b and c. The cell then has a = 6.174, b = 12.923 and c = 14.295 Å, with α = 65.3°, β = 90.1° and γ = 84.8°, which is 2.3% larger in volume. The fractional coordinates are left as DFT's.

#### Thermal motion

An atom of mass m has U = Σ E·e·e*/(m·ω²), averaged over the mesh's wave vectors and summed over the branches, where E is a mode's energy with its zero-point part and e the atom's part of its eigenvector. These come from the learned potential's harmonic phonons, on a mesh of 12×6×6. A finite mesh misses a little of the longest waves' motion. At 300 K the distinct sites have the following, in Å², with B = 8π²U for the mean.

| Element and Wyckoff letter | x | y | z | Least U | Middle | Greatest | Mean U | B |
| --- | --- | --- | --- | --- | --- | --- | --- | --- |
| Cl a | 0.5991 | 0.3705 | 0.3333 | 0.0137 | 0.0152 | 0.0258 | 0.0182 | 1.44 |
| Cl a | 0.3960 | 0.6087 | 0.1149 | 0.0143 | 0.0175 | 0.0283 | 0.0200 | 1.58 |
| Cl a | 0.5559 | 0.3701 | 0.8342 | 0.0138 | 0.0175 | 0.0275 | 0.0196 | 1.55 |
| Cl a | 0.4719 | 0.1052 | 0.8049 | 0.0137 | 0.0174 | 0.0280 | 0.0197 | 1.56 |
| Cl a | 0.0645 | 0.3700 | 0.4640 | 0.0138 | 0.0156 | 0.0253 | 0.0182 | 1.44 |
| Cl a | 0.1074 | 0.3703 | 0.7011 | 0.0132 | 0.0144 | 0.0267 | 0.0181 | 1.43 |
| Cl a | 0.8499 | 0.6066 | 0.2440 | 0.0135 | 0.0152 | 0.0263 | 0.0183 | 1.45 |
| Cl a | 0.6349 | 0.8720 | 0.2683 | 0.0142 | 0.0172 | 0.0283 | 0.0199 | 1.57 |
| Cl a | 0.5653 | 0.3696 | 0.5710 | 0.0139 | 0.0147 | 0.0259 | 0.0181 | 1.43 |
| Cl a | 0.3912 | 0.6042 | 0.3791 | 0.0133 | 0.0154 | 0.0263 | 0.0183 | 1.45 |
| Cl a | 0.0887 | 0.3708 | 0.9494 | 0.0133 | 0.0155 | 0.0185 | 0.0157 | 1.24 |
| Cl a | 0.9450 | 0.1114 | 0.9224 | 0.0136 | 0.0159 | 0.0188 | 0.0161 | 1.27 |
| Cl a | 0.3531 | 0.6039 | 0.6165 | 0.0129 | 0.0145 | 0.0257 | 0.0177 | 1.40 |
| Cl a | 0.8931 | 0.6067 | 0.4797 | 0.0140 | 0.0150 | 0.0267 | 0.0186 | 1.47 |
| Cl a | 0.8633 | 0.6084 | 0.9953 | 0.0140 | 0.0162 | 0.0176 | 0.0160 | 1.26 |
| Cl a | 0.1670 | 0.8690 | 0.1516 | 0.0144 | 0.0159 | 0.0187 | 0.0164 | 1.29 |
| Cl a | 0.1770 | 0.8721 | 0.3959 | 0.0136 | 0.0152 | 0.0259 | 0.0182 | 1.44 |
| Cl a | 0.9757 | 0.1094 | 0.1774 | 0.0143 | 0.0168 | 0.0275 | 0.0195 | 1.54 |
| Cl a | 0.1363 | 0.8712 | 0.8967 | 0.0139 | 0.0180 | 0.0285 | 0.0201 | 1.59 |
| Cl a | 0.8914 | 0.6039 | 0.7413 | 0.0136 | 0.0171 | 0.0292 | 0.0200 | 1.58 |
| Cl a | 0.6406 | 0.8702 | 0.5279 | 0.0139 | 0.0155 | 0.0270 | 0.0188 | 1.49 |
| Cl a | 0.6864 | 0.8720 | 0.7641 | 0.0130 | 0.0145 | 0.0273 | 0.0183 | 1.44 |
| Cl a | 0.4288 | 0.1079 | 0.3072 | 0.0137 | 0.0151 | 0.0260 | 0.0182 | 1.44 |
| Cl a | 0.0554 | 0.3712 | 0.2049 | 0.0143 | 0.0174 | 0.0270 | 0.0196 | 1.54 |
| Cl a | 0.1420 | 0.8714 | 0.6332 | 0.0138 | 0.0148 | 0.0258 | 0.0181 | 1.43 |
| Cl a | 0.9676 | 0.1057 | 0.4412 | 0.0135 | 0.0153 | 0.0263 | 0.0183 | 1.45 |
| Cl a | 0.6704 | 0.8719 | 0.0126 | 0.0133 | 0.0161 | 0.0177 | 0.0157 | 1.24 |
| Cl a | 0.3633 | 0.6108 | 0.8591 | 0.0138 | 0.0160 | 0.0190 | 0.0163 | 1.29 |
| Cl a | 0.9312 | 0.1058 | 0.6788 | 0.0131 | 0.0146 | 0.0257 | 0.0178 | 1.40 |
| Cl a | 0.4690 | 0.1071 | 0.5433 | 0.0140 | 0.0151 | 0.0248 | 0.0180 | 1.42 |
| Cl a | 0.4448 | 0.1095 | 0.0589 | 0.0139 | 0.0157 | 0.0183 | 0.0160 | 1.26 |
| Cl a | 0.5859 | 0.3688 | 0.0883 | 0.0141 | 0.0158 | 0.0186 | 0.0162 | 1.28 |
| V a | 0.2289 | 0.4906 | 0.7799 | 0.0103 | 0.0125 | 0.0176 | 0.0135 | 1.06 |
| V a | 0.2217 | 0.4872 | 0.5363 | 0.0120 | 0.0124 | 0.0173 | 0.0139 | 1.10 |
| V a | 0.8094 | 0.9923 | 0.8425 | 0.0102 | 0.0126 | 0.0175 | 0.0134 | 1.06 |
| V a | 0.7991 | 0.9886 | 0.5988 | 0.0121 | 0.0126 | 0.0176 | 0.0141 | 1.11 |
| Mn a | 0.2267 | 0.4906 | 0.0436 | 0.0123 | 0.0157 | 0.0307 | 0.0195 | 1.54 |
| Mn a | 0.7238 | 0.4898 | 0.9046 | 0.0121 | 0.0152 | 0.0297 | 0.0190 | 1.50 |
| Mn a | 0.8074 | 0.9903 | 0.1072 | 0.0123 | 0.0156 | 0.0291 | 0.0190 | 1.50 |
| Mn a | 0.3051 | 0.9898 | 0.9683 | 0.0121 | 0.0153 | 0.0312 | 0.0195 | 1.54 |
| Fe a | 0.7261 | 0.4892 | 0.1694 | 0.0120 | 0.0137 | 0.0211 | 0.0156 | 1.23 |
| Fe a | 0.7282 | 0.4849 | 0.4144 | 0.0127 | 0.0140 | 0.0222 | 0.0163 | 1.29 |
| Fe a | 0.3053 | 0.9908 | 0.2321 | 0.0121 | 0.0136 | 0.0213 | 0.0157 | 1.24 |
| Fe a | 0.3054 | 0.9862 | 0.4768 | 0.0127 | 0.0140 | 0.0219 | 0.0162 | 1.28 |

| T (K) | Mean U of Cl | Mean U of V | Mean U of Mn | Mean U of Fe |
| --- | --- | --- | --- | --- |
| 0 | 0.0034 | 0.0023 | 0.0029 | 0.0025 |
| 100 | 0.0069 | 0.0052 | 0.0070 | 0.0059 |
| 200 | 0.0123 | 0.0094 | 0.0130 | 0.0108 |
| 300 | 0.0181 | 0.0137 | 0.0193 | 0.0159 |
| 400 | 0.0239 | 0.0182 | 0.0255 | 0.0211 |
| 600 | 0.0356 | 0.0271 | 0.0382 | 0.0315 |
| 900 | 0.0532 | 0.0405 | 0.0571 | 0.0472 |

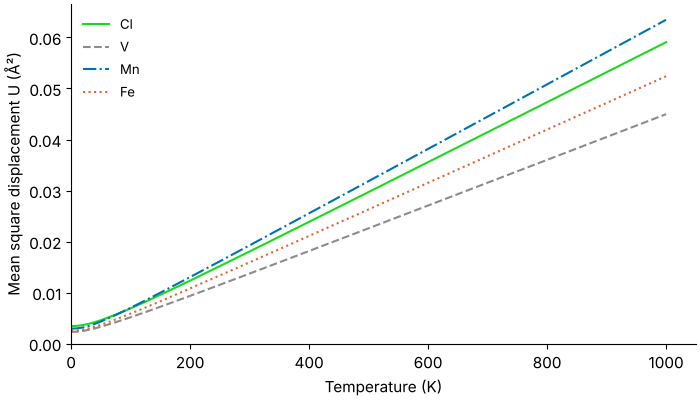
The harmonic mean square displacement along one direction in S30, averaged over directions and over each element's atoms. What remains at 0 K is zero-point motion.

#### The strongest X-ray line, worked through

For 0 2 0, d = 5.8411 Å, so 2θ = 15.16° and sin θ/λ = 0.0856 per Å. Each element's sum is over its atoms in the calculated cell of 44, and holds their phases and thermal factors.

| Element | f (electrons) | Sum, real part | Imaginary part |
| --- | --- | --- | --- |
| Cl | 15.66 | 2.651 | −0.376 |
| V | 21.01 | 3.925 | −0.512 |
| Mn | 23.14 | 3.900 | −0.487 |
| Fe | 24.20 | 3.902 | −0.605 |

Adding f times each sum gives |F| = 311.6 electrons. The line's strength is |F|² times the number of equivalent reflections, 2, times the Lorentz and polarisation factor (1 + cos²2θ)/(sin²θ·cos θ) = 112.0. Neutrons have the same form without the factor 1 + cos²2θ.

#### Lines

From 2θ = 3.1° to 70°, 183 distinct reflections reach 1% of the strongest for X-rays or for neutrons. These are the 150 strongest. Reflections that overlap are listed apart.

| h k l | d (Å) | 2θ (°) | Equivalents | X-ray F (electrons) | X-ray strength (strongest = 100) | Neutron F (fm) | Neutron strength (strongest = 100) |
| --- | --- | --- | --- | --- | --- | --- | --- |
| 0 0 1 | 12.9758 | 6.81 | 2 | 26.5 | 3.6 | 37.1 | 36.7 |
| 0 0 2 | 6.4879 | 13.64 | 2 | 56.9 | 4.1 | 6.1 | 0.2 |
| 0 2 1 | 6.4311 | 13.76 | 2 | 29.3 | 1.1 | 36.2 | 8.6 |
| 0 2 0 | 5.8411 | 15.16 | 2 | 311.6 | 100.0 | 46.8 | 11.9 |
| 0 2 2 | 5.6864 | 15.57 | 2 | 52.0 | 2.6 | 8.6 | 0.4 |
| 1 1 0 | 5.6793 | 15.59 | 2 | 11.4 | 0.1 | 37.2 | 7.1 |
| 1 1 1 | 5.5443 | 15.97 | 2 | 103.2 | 9.8 | 49.5 | 12.0 |
| 1 0 1 | 5.4581 | 16.23 | 2 | 45.8 | 1.9 | 21.8 | 2.3 |
| −1 1 1 | 5.2749 | 16.79 | 2 | 107.0 | 9.6 | 47.7 | 10.1 |
| 1 −1 0 | 5.2228 | 16.96 | 2 | 12.3 | 0.1 | 37.8 | 6.2 |
| 1 1 −1 | 4.9175 | 18.02 | 2 | 108.4 | 8.5 | 49.1 | 9.3 |
| 0 1 3 | 4.7579 | 18.63 | 2 | 65.7 | 2.9 | 26.0 | 2.5 |
| 1 1 2 | 4.6657 | 19.01 | 2 | 61.4 | 2.4 | 5.3 | 0.1 |
| 1 2 1 | 4.6549 | 19.05 | 2 | 44.0 | 1.2 | 21.1 | 1.5 |
| 0 2 −1 | 4.6464 | 19.09 | 2 | 22.9 | 0.3 | 34.8 | 4.2 |
| −1 1 2 | 4.6078 | 19.25 | 2 | 81.4 | 4.2 | 4.7 | 0.1 |
| 1 −1 1 | 4.5057 | 19.69 | 2 | 73.3 | 3.2 | 32.9 | 3.5 |
| 0 2 3 | 4.4923 | 19.75 | 2 | 91.4 | 5.0 | 35.3 | 4.0 |
| 0 0 3 | 4.3253 | 20.52 | 2 | 86.2 | 4.1 | 32.6 | 3.2 |
| 1 1 −2 | 3.9658 | 22.40 | 2 | 67.1 | 2.1 | 12.1 | 0.4 |
| −1 1 3 | 3.7760 | 23.54 | 2 | 34.3 | 0.5 | 36.5 | 3.1 |
| 1 1 3 | 3.7471 | 23.73 | 2 | 20.5 | 0.2 | 27.2 | 1.7 |
| 1 2 3 | 3.6818 | 24.15 | 2 | 31.3 | 0.4 | 27.7 | 1.7 |
| 1 3 1 | 3.6656 | 24.26 | 2 | 65.1 | 1.7 | 30.3 | 2.0 |
| 0 2 4 | 3.5343 | 25.18 | 2 | 7.5 | 0.0 | 26.3 | 1.4 |
| 0 1 4 | 3.5308 | 25.20 | 2 | 11.6 | 0.0 | 29.3 | 1.7 |
| 1 0 3 | 3.4642 | 25.70 | 2 | 23.2 | 0.2 | 30.7 | 1.8 |
| 1 3 0 | 3.4510 | 25.80 | 2 | 11.1 | 0.0 | 36.5 | 2.6 |
| −1 3 2 | 3.3476 | 26.61 | 2 | 72.0 | 1.7 | 5.8 | 0.1 |
| 0 0 4 | 3.2439 | 27.47 | 2 | 14.1 | 0.1 | 31.1 | 1.7 |
| 1 −3 0 | 3.1476 | 28.33 | 2 | 12.3 | 0.0 | 37.2 | 2.2 |
| −1 3 3 | 3.1435 | 28.37 | 2 | 26.0 | 0.2 | 39.1 | 2.5 |
| −1 1 4 | 3.0853 | 28.92 | 2 | 111.2 | 3.3 | 45.2 | 3.2 |
| 1 2 4 | 3.0802 | 28.96 | 2 | 104.6 | 2.9 | 51.5 | 4.1 |
| 2 0 0 | 3.0712 | 29.05 | 2 | 101.8 | 2.8 | 56.3 | 4.9 |
| 2 1 0 | 3.0473 | 29.28 | 2 | 51.3 | 0.7 | 109.2 | 18.1 |
| −1 2 4 | 3.0468 | 29.29 | 2 | 54.9 | 0.8 | 116.3 | 20.5 |
| 1 1 4 | 3.0375 | 29.38 | 2 | 54.8 | 0.8 | 113.6 | 19.5 |
| 1 0 −4 | 2.9231 | 30.56 | 2 | 210.5 | 10.6 | 80.5 | 9.1 |
| 1 3 4 | 2.9227 | 30.56 | 2 | 199.7 | 9.5 | 75.1 | 7.9 |
| 0 4 0 | 2.9206 | 30.59 | 2 | 164.3 | 6.4 | 267.4 | 100.0 |
| 2 −1 0 | 2.8989 | 30.82 | 2 | 186.6 | 8.2 | 67.7 | 6.3 |
| 2 2 0 | 2.8396 | 31.48 | 2 | 127.8 | 3.7 | 226.4 | 67.9 |
| 0 1 −4 | 2.8341 | 31.54 | 2 | 14.7 | 0.0 | 31.4 | 1.3 |
| −1 3 4 | 2.8279 | 31.61 | 2 | 130.3 | 3.8 | 223.7 | 65.8 |
| 1 0 4 | 2.8169 | 31.74 | 2 | 131.8 | 3.8 | 226.7 | 67.0 |
| −2 2 1 | 2.6797 | 33.41 | 2 | 25.4 | 0.1 | 34.7 | 1.4 |
| 1 4 4 | 2.6408 | 33.92 | 2 | 487.2 | 45.3 | 250.7 | 72.4 |
| 1 1 −4 | 2.6382 | 33.95 | 2 | 481.0 | 44.0 | 247.7 | 70.6 |
| 2 −2 0 | 2.6114 | 34.31 | 2 | 487.7 | 44.2 | 249.7 | 70.4 |
| 2 3 0 | 2.5400 | 35.31 | 2 | 3.9 | 0.0 | 69.6 | 5.2 |
| −1 4 4 | 2.5236 | 35.55 | 2 | 6.4 | 0.0 | 81.0 | 6.9 |
| 1 −1 4 | 2.5132 | 35.70 | 2 | 3.3 | 0.0 | 75.5 | 6.0 |
| 1 4 5 | 2.3848 | 37.69 | 2 | 19.0 | 0.1 | 45.4 | 2.0 |
| 0 1 −5 | 2.3345 | 38.53 | 2 | 61.2 | 0.5 | 42.8 | 1.7 |
| 1 5 4 | 2.3289 | 38.63 | 2 | 255.1 | 9.3 | 138.5 | 17.4 |
| 1 2 −4 | 2.3251 | 38.69 | 2 | 261.9 | 9.8 | 141.6 | 18.2 |
| −2 2 4 | 2.3039 | 39.07 | 2 | 19.4 | 0.1 | 41.4 | 1.5 |
| 2 −3 0 | 2.3006 | 39.12 | 2 | 242.1 | 8.2 | 130.7 | 15.2 |
| 0 5 5 | 2.2746 | 39.59 | 2 | 70.5 | 0.7 | 50.2 | 2.2 |
| 2 4 0 | 2.2326 | 40.37 | 2 | 210.1 | 5.7 | 48.0 | 1.9 |
| −1 5 4 | 2.2159 | 40.68 | 2 | 190.7 | 4.6 | 36.6 | 1.1 |
| 2 2 −3 | 2.2144 | 40.71 | 2 | 103.2 | 1.4 | 60.5 | 3.0 |
| 1 −2 4 | 2.2072 | 40.85 | 2 | 198.8 | 5.0 | 42.6 | 1.5 |
| −2 4 3 | 2.1027 | 42.98 | 2 | 95.5 | 1.0 | 54.9 | 2.3 |
| 2 3 5 | 2.0775 | 43.53 | 2 | 59.4 | 0.4 | 46.1 | 1.6 |
| 2 5 3 | 2.0494 | 44.16 | 2 | 105.3 | 1.2 | 61.2 | 2.7 |
| 1 6 4 | 2.0412 | 44.34 | 2 | 280.0 | 8.3 | 121.7 | 10.5 |
| 1 3 −4 | 2.0373 | 44.43 | 2 | 270.7 | 7.7 | 115.5 | 9.5 |
| 2 0 −5 | 2.0275 | 44.66 | 2 | 83.9 | 0.7 | 62.2 | 2.7 |
| 2 −4 0 | 2.0167 | 44.91 | 2 | 288.0 | 8.5 | 127.3 | 11.3 |
| 3 0 1 | 2.0087 | 45.10 | 2 | 72.6 | 0.5 | 52.3 | 1.9 |
| −3 1 1 | 1.9945 | 45.44 | 2 | 94.8 | 0.9 | 63.0 | 2.7 |
| 2 5 0 | 1.9577 | 46.34 | 2 | 200.7 | 3.8 | 110.7 | 8.1 |
| 0 6 0 | 1.9470 | 46.61 | 2 | 103.1 | 1.0 | 49.7 | 1.6 |
| −1 6 4 | 1.9428 | 46.72 | 2 | 212.8 | 4.2 | 117.8 | 9.0 |
| 1 −3 4 | 1.9357 | 46.90 | 2 | 206.6 | 4.0 | 115.4 | 8.6 |
| 3 −1 1 | 1.9274 | 47.11 | 2 | 69.9 | 0.4 | 53.8 | 1.9 |
| −3 2 1 | 1.9024 | 47.77 | 2 | 65.8 | 0.4 | 48.0 | 1.4 |
| 1 4 7 | 1.9023 | 47.77 | 2 | 104.9 | 1.0 | 52.8 | 1.7 |
| 2 5 5 | 1.8822 | 48.32 | 2 | 90.8 | 0.7 | 76.7 | 3.6 |
| 0 3 −5 | 1.8335 | 49.68 | 2 | 64.9 | 0.3 | 51.4 | 1.5 |
| 2 −3 3 | 1.8290 | 49.82 | 2 | 101.9 | 0.8 | 66.4 | 2.6 |
| 3 −2 1 | 1.8101 | 50.37 | 2 | 84.5 | 0.6 | 67.3 | 2.6 |
| 1 0 −7 | 1.7970 | 50.76 | 2 | 102.2 | 0.8 | 62.1 | 2.2 |
| 0 3 8 | 1.7868 | 51.08 | 2 | 444.1 | 15.1 | 282.0 | 44.5 |
| −3 1 4 | 1.7853 | 51.12 | 2 | 440.4 | 14.8 | 273.2 | 41.7 |
| 2 4 −3 | 1.7852 | 51.12 | 2 | 102.2 | 0.8 | 70.6 | 2.8 |
| 3 2 4 | 1.7814 | 51.24 | 2 | 443.6 | 14.9 | 277.0 | 42.7 |
| −3 3 1 | 1.7792 | 51.31 | 2 | 91.6 | 0.6 | 65.2 | 2.4 |
| 2 2 −5 | 1.7772 | 51.37 | 2 | 73.6 | 0.4 | 57.3 | 1.8 |
| 2 6 0 | 1.7255 | 53.03 | 2 | 375.8 | 9.9 | 243.9 | 31.3 |
| −1 7 4 | 1.7128 | 53.45 | 2 | 364.2 | 9.1 | 238.3 | 29.5 |
| 3 1 −4 | 1.7123 | 53.47 | 2 | 181.9 | 2.3 | 31.1 | 0.5 |
| 3 4 4 | 1.7105 | 53.53 | 2 | 187.5 | 2.4 | 36.9 | 0.7 |
| 0 5 8 | 1.7102 | 53.54 | 2 | 193.3 | 2.6 | 47.8 | 1.2 |
| 1 −4 4 | 1.7071 | 53.64 | 2 | 367.9 | 9.2 | 241.3 | 30.1 |
| 0 1 8 | 1.7071 | 53.65 | 2 | 181.8 | 2.3 | 37.5 | 0.7 |
| −3 3 4 | 1.7024 | 53.81 | 2 | 203.3 | 2.8 | 52.5 | 1.4 |
| 3 0 4 | 1.6975 | 53.97 | 2 | 197.0 | 2.6 | 47.1 | 1.1 |
| −2 6 3 | 1.6883 | 54.29 | 2 | 94.0 | 0.6 | 64.3 | 2.1 |
| −2 6 5 | 1.6332 | 56.28 | 2 | 66.2 | 0.3 | 55.0 | 1.4 |
| 1 8 4 | 1.5907 | 57.93 | 2 | 57.6 | 0.2 | 179.1 | 14.7 |
| 1 5 −4 | 1.5875 | 58.05 | 2 | 56.5 | 0.2 | 176.5 | 14.2 |
| 0 3 9 | 1.5860 | 58.12 | 2 | 36.2 | 0.1 | 53.6 | 1.3 |
| 2 −6 0 | 1.5738 | 58.61 | 2 | 50.7 | 0.1 | 175.4 | 13.8 |
| 3 5 −1 | 1.5626 | 59.07 | 2 | 74.2 | 0.3 | 54.7 | 1.3 |
| −2 2 8 | 1.5427 | 59.91 | 2 | 22.9 | 0.0 | 88.6 | 3.4 |
| 2 4 8 | 1.5401 | 60.02 | 2 | 25.4 | 0.0 | 96.4 | 4.0 |
| 4 0 0 | 1.5356 | 60.21 | 2 | 15.3 | 0.0 | 95.3 | 3.9 |
| 2 7 0 | 1.5331 | 60.32 | 2 | 158.9 | 1.3 | 99.1 | 4.2 |
| −1 4 9 | 1.5308 | 60.42 | 2 | 92.2 | 0.4 | 93.2 | 3.7 |
| 3 3 −4 | 1.5303 | 60.44 | 2 | 76.3 | 0.3 | 221.4 | 21.0 |
| 3 6 4 | 1.5302 | 60.45 | 2 | 79.7 | 0.3 | 224.9 | 21.7 |
| 3 6 1 | 1.5294 | 60.48 | 2 | 66.9 | 0.2 | 57.1 | 1.4 |
| 0 7 8 | 1.5264 | 60.61 | 2 | 87.9 | 0.4 | 228.3 | 22.2 |
| 4 2 0 | 1.5237 | 60.74 | 2 | 145.1 | 1.1 | 74.4 | 2.4 |
| −1 8 4 | 1.5224 | 60.79 | 2 | 174.4 | 1.6 | 111.6 | 5.3 |
| 2 −3 5 | 1.5220 | 60.81 | 2 | 76.5 | 0.3 | 71.2 | 2.2 |
| 0 1 −8 | 1.5219 | 60.81 | 2 | 87.8 | 0.4 | 228.2 | 22.1 |
| 2 2 8 | 1.5187 | 60.95 | 2 | 127.8 | 0.8 | 65.5 | 1.8 |
| 1 −5 4 | 1.5178 | 60.99 | 2 | 166.4 | 1.4 | 106.3 | 4.8 |
| −3 5 4 | 1.5162 | 61.07 | 2 | 72.7 | 0.3 | 218.0 | 20.1 |
| −2 1 8 | 1.5130 | 61.21 | 2 | 67.1 | 0.2 | 193.4 | 15.7 |
| 2 5 8 | 1.5117 | 61.27 | 2 | 70.8 | 0.3 | 194.4 | 15.9 |
| 3 −2 4 | 1.5117 | 61.27 | 2 | 75.8 | 0.3 | 221.4 | 20.6 |
| 1 2 9 | 1.5046 | 61.59 | 2 | 75.3 | 0.3 | 78.6 | 2.6 |
| 4 −1 0 | 1.5029 | 61.66 | 2 | 54.2 | 0.1 | 180.5 | 13.5 |
| 4 3 0 | 1.4807 | 62.69 | 2 | 304.2 | 4.5 | 203.1 | 16.7 |
| −2 5 8 | 1.4773 | 62.86 | 2 | 314.9 | 4.7 | 214.6 | 18.6 |
| 2 1 8 | 1.4720 | 63.11 | 2 | 312.1 | 4.6 | 215.8 | 18.7 |
| 4 0 −3 | 1.4680 | 63.30 | 2 | 112.4 | 0.6 | 99.2 | 3.9 |
| 2 6 8 | 1.4613 | 63.62 | 2 | 5.5 | 0.0 | 67.0 | 1.8 |
| 0 8 0 | 1.4603 | 63.67 | 2 | 359.4 | 6.0 | 256.9 | 26.2 |
| 4 3 3 | 1.4537 | 64.00 | 2 | 130.4 | 0.8 | 103.7 | 4.2 |
| 4 −2 0 | 1.4494 | 64.21 | 2 | 4.9 | 0.0 | 72.4 | 2.1 |
| −3 3 7 | 1.4417 | 64.59 | 2 | 93.7 | 0.4 | 73.9 | 2.1 |
| 3 2 7 | 1.4315 | 65.11 | 2 | 106.5 | 0.5 | 77.9 | 2.3 |
| 1 9 4 | 1.4216 | 65.62 | 2 | 41.7 | 0.1 | 108.4 | 4.5 |
| 4 4 0 | 1.4198 | 65.71 | 2 | 179.4 | 1.4 | 121.9 | 5.6 |
| 1 6 −4 | 1.4189 | 65.76 | 2 | 41.9 | 0.1 | 111.0 | 4.7 |
| −2 6 8 | 1.4140 | 66.02 | 2 | 154.1 | 1.0 | 107.8 | 4.4 |
| −3 4 7 | 1.4112 | 66.17 | 2 | 73.4 | 0.2 | 59.7 | 1.3 |
| 4 2 −3 | 1.4087 | 66.30 | 2 | 72.8 | 0.2 | 59.5 | 1.3 |
| 2 0 8 | 1.4084 | 66.31 | 2 | 165.8 | 1.2 | 116.5 | 5.1 |
| 2 −7 0 | 1.4077 | 66.35 | 2 | 37.4 | 0.1 | 102.2 | 3.9 |
| 4 3 5 | 1.3558 | 69.24 | 2 | 84.3 | 0.3 | 90.5 | 2.9 |
| −4 2 5 | 1.3525 | 69.43 | 2 | 89.0 | 0.3 | 84.4 | 2.5 |
| 4 0 −5 | 1.3483 | 69.68 | 2 | 83.7 | 0.3 | 79.1 | 2.2 |
| 4 5 0 | 1.3476 | 69.73 | 2 | 183.6 | 1.3 | 91.7 | 2.9 |

### Limits

As a test, six supercells were drawn from the harmonic phonons' own distribution of displacements, with zero-point motion. This is the rms force that the harmonic constants miss in them, as a share of the whole, at the first of 100, 300 and 600 K where it passes 40%. The test's supercell is smaller than the phonons', and has harmonic constants of its own. A large share need not shift an element's mean frequency much.

| T (K) | All atoms of S30 | Cl | V | Mn | Fe |
| --- | --- | --- | --- | --- | --- |
| 600 | 38% | 37% | 35% | 41% | 41% |

Texture, absorption, anomalous scattering and diffuse scattering are left out. The neutron pattern is the nuclei's alone, with no magnetic lines. For Mn in S30 41% of the rms force isn't harmonic at 600 K, so that element's motion is rough from there. No separate long-range electric term is added to the phonons, so the splitting of longitudinal from transverse optical modes is missing at Γ and rough near it. Fluorescence from Fe and Mn would raise the background at this wavelength (copper Kα₁).

## Local structure and the atoms' vibrations of polymorph S30

The phonons here are calculated in the learned interatomic potential that was used for the structure search.

Total scattering and X-ray absorption fine structure see distances between atoms, blurred by vibration. Neighbours tend to move together, so the blur is less than their separate motions would give. For two atoms joined by the unit vector d, the mean square relative displacement is σ² = d·U₁·d + d·U₂·d − 2⟨(d·u₁)(d·u₂)⟩, where U is an atom's own mean square displacement and the last term is summed over all the phonons with their phases.

### Polymorph S30

The phonons are the learned potential's, from a supercell of 1848 atoms and a mesh of 12×6×6 wave vectors. Distances are those of its static structure, with no thermal expansion.

#### Near contacts

Each row is a set of contacts that symmetry makes equal, in the first shell of its two elements. Two elements are listed if their shortest distance is within 1.25 times the larger of their nearest-neighbour distances. A shell ends at the widest gap in their distances that begins within 1.35 times the shortest. σ² is in Å². The last column is the share of the two atoms' separate motion at 300 K that their moving together removes.

| Pair | Length (Å) | In the primitive cell | σ² at 20 K | σ² at 100 K | σ² at 200 K | σ² at 300 K | σ² at 450 K | σ² at 600 K | Correlation |
| --- | --- | --- | --- | --- | --- | --- | --- | --- | --- |
| V–Cl | 2.326 | 1 | 0.0028 | 0.0031 | 0.0040 | 0.0053 | 0.0075 | 0.0097 | 80% |
| V–Cl | 2.327 | 1 | 0.0028 | 0.0031 | 0.0040 | 0.0053 | 0.0074 | 0.0097 | 80% |
| V–Cl | 2.329 | 1 | 0.0026 | 0.0028 | 0.0035 | 0.0045 | 0.0062 | 0.0080 | 84% |
| V–Cl | 2.331 | 1 | 0.0027 | 0.0028 | 0.0035 | 0.0045 | 0.0063 | 0.0081 | 84% |
| V–Cl | 2.335 | 1 | 0.0029 | 0.0032 | 0.0043 | 0.0057 | 0.0080 | 0.0104 | 80% |
| V–Cl | 2.337 | 1 | 0.0029 | 0.0033 | 0.0044 | 0.0058 | 0.0082 | 0.0107 | 80% |
| V–Cl | 2.342 | 1 | 0.0029 | 0.0032 | 0.0042 | 0.0056 | 0.0079 | 0.0102 | 80% |
| V–Cl | 2.344 | 1 | 0.0029 | 0.0032 | 0.0043 | 0.0057 | 0.0080 | 0.0105 | 80% |
| V–Cl | 2.347 | 1 | 0.0027 | 0.0028 | 0.0035 | 0.0046 | 0.0064 | 0.0083 | 84% |
| V–Cl | 2.350 | 1 | 0.0027 | 0.0028 | 0.0036 | 0.0046 | 0.0064 | 0.0083 | 83% |
| V–Cl | 2.371 | 1 | 0.0029 | 0.0031 | 0.0040 | 0.0053 | 0.0075 | 0.0097 | 81% |
| V–Cl | 2.371 | 1 | 0.0029 | 0.0031 | 0.0041 | 0.0054 | 0.0075 | 0.0098 | 81% |
| V–Cl | 2.381 | 1 | 0.0028 | 0.0030 | 0.0039 | 0.0052 | 0.0072 | 0.0094 | 80% |
| V–Cl | 2.383 | 1 | 0.0028 | 0.0031 | 0.0040 | 0.0052 | 0.0073 | 0.0095 | 81% |
| V–Cl | 2.399 | 1 | 0.0029 | 0.0032 | 0.0042 | 0.0055 | 0.0078 | 0.0102 | 80% |
| V–Cl | 2.399 | 1 | 0.0031 | 0.0034 | 0.0045 | 0.0061 | 0.0086 | 0.0112 | 79% |
| V–Cl | 2.400 | 1 | 0.0030 | 0.0033 | 0.0045 | 0.0059 | 0.0084 | 0.0110 | 79% |
| V–Cl | 2.402 | 1 | 0.0029 | 0.0032 | 0.0042 | 0.0056 | 0.0079 | 0.0102 | 80% |
| V–Cl | 2.408 | 1 | 0.0031 | 0.0034 | 0.0046 | 0.0062 | 0.0088 | 0.0115 | 78% |
| V–Cl | 2.412 | 1 | 0.0031 | 0.0035 | 0.0048 | 0.0064 | 0.0091 | 0.0119 | 78% |
| V–Cl | 2.431 | 1 | 0.0031 | 0.0033 | 0.0045 | 0.0060 | 0.0084 | 0.0110 | 78% |
| V–Cl | 2.433 | 1 | 0.0031 | 0.0034 | 0.0045 | 0.0060 | 0.0085 | 0.0111 | 78% |
| V–Cl | 2.439 | 1 | 0.0030 | 0.0032 | 0.0043 | 0.0057 | 0.0080 | 0.0104 | 79% |
| V–Cl | 2.440 | 1 | 0.0030 | 0.0032 | 0.0043 | 0.0057 | 0.0080 | 0.0104 | 79% |
| Mn–Cl | 2.437 | 1 | 0.0032 | 0.0036 | 0.0049 | 0.0066 | 0.0094 | 0.0123 | 82% |
| Mn–Cl | 2.439 | 1 | 0.0032 | 0.0036 | 0.0050 | 0.0067 | 0.0096 | 0.0125 | 82% |
| Mn–Cl | 2.443 | 1 | 0.0033 | 0.0036 | 0.0050 | 0.0068 | 0.0097 | 0.0127 | 81% |
| Mn–Cl | 2.445 | 1 | 0.0033 | 0.0037 | 0.0051 | 0.0069 | 0.0099 | 0.0129 | 82% |
| Mn–Cl | 2.446 | 1 | 0.0033 | 0.0037 | 0.0051 | 0.0069 | 0.0098 | 0.0129 | 81% |
| Mn–Cl | 2.448 | 1 | 0.0033 | 0.0037 | 0.0051 | 0.0070 | 0.0099 | 0.0130 | 81% |
| Mn–Cl | 2.462 | 1 | 0.0034 | 0.0038 | 0.0053 | 0.0072 | 0.0104 | 0.0136 | 80% |
| Mn–Cl | 2.464 | 1 | 0.0034 | 0.0038 | 0.0054 | 0.0073 | 0.0105 | 0.0138 | 81% |
| Mn–Cl | 2.508 | 1 | 0.0037 | 0.0043 | 0.0063 | 0.0087 | 0.0125 | 0.0164 | 74% |
| Mn–Cl | 2.513 | 1 | 0.0037 | 0.0044 | 0.0064 | 0.0089 | 0.0128 | 0.0168 | 74% |
| Mn–Cl | 2.513 | 1 | 0.0037 | 0.0043 | 0.0064 | 0.0088 | 0.0127 | 0.0167 | 73% |
| Mn–Cl | 2.515 | 1 | 0.0037 | 0.0043 | 0.0063 | 0.0087 | 0.0125 | 0.0164 | 74% |
| Mn–Cl | 2.516 | 1 | 0.0037 | 0.0044 | 0.0065 | 0.0090 | 0.0130 | 0.0171 | 74% |
| Mn–Cl | 2.519 | 1 | 0.0037 | 0.0044 | 0.0064 | 0.0088 | 0.0128 | 0.0168 | 74% |
| Mn–Cl | 2.524 | 1 | 0.0037 | 0.0044 | 0.0065 | 0.0090 | 0.0130 | 0.0170 | 73% |
| Mn–Cl | 2.528 | 1 | 0.0038 | 0.0044 | 0.0066 | 0.0091 | 0.0131 | 0.0173 | 72% |
| Mn–Cl | 2.573 | 1 | 0.0044 | 0.0055 | 0.0086 | 0.0122 | 0.0177 | 0.0234 | 66% |
| Mn–Cl | 2.579 | 1 | 0.0044 | 0.0056 | 0.0089 | 0.0125 | 0.0183 | 0.0241 | 66% |
| Mn–Cl | 2.586 | 1 | 0.0045 | 0.0057 | 0.0091 | 0.0128 | 0.0187 | 0.0248 | 64% |
| Mn–Cl | 2.587 | 1 | 0.0045 | 0.0058 | 0.0092 | 0.0131 | 0.0191 | 0.0253 | 65% |
| Mn–Cl | 2.601 | 1 | 0.0045 | 0.0057 | 0.0090 | 0.0128 | 0.0186 | 0.0246 | 64% |
| Mn–Cl | 2.602 | 1 | 0.0045 | 0.0058 | 0.0092 | 0.0131 | 0.0191 | 0.0252 | 65% |
| Mn–Cl | 2.611 | 1 | 0.0046 | 0.0060 | 0.0095 | 0.0135 | 0.0197 | 0.0261 | 63% |
| Mn–Cl | 2.618 | 1 | 0.0047 | 0.0061 | 0.0098 | 0.0140 | 0.0205 | 0.0271 | 62% |
| Fe–Cl | 2.335 | 1 | 0.0029 | 0.0031 | 0.0040 | 0.0054 | 0.0075 | 0.0098 | 82% |
| Fe–Cl | 2.339 | 1 | 0.0029 | 0.0032 | 0.0043 | 0.0058 | 0.0082 | 0.0107 | 81% |
| Fe–Cl | 2.339 | 1 | 0.0029 | 0.0031 | 0.0041 | 0.0054 | 0.0076 | 0.0100 | 82% |
| Fe–Cl | 2.342 | 1 | 0.0030 | 0.0032 | 0.0044 | 0.0059 | 0.0083 | 0.0108 | 81% |
| Fe–Cl | 2.342 | 1 | 0.0029 | 0.0031 | 0.0041 | 0.0055 | 0.0078 | 0.0101 | 81% |
| Fe–Cl | 2.346 | 1 | 0.0030 | 0.0033 | 0.0045 | 0.0060 | 0.0085 | 0.0111 | 80% |
| Fe–Cl | 2.347 | 1 | 0.0030 | 0.0033 | 0.0045 | 0.0060 | 0.0085 | 0.0111 | 81% |
| Fe–Cl | 2.348 | 1 | 0.0029 | 0.0032 | 0.0042 | 0.0056 | 0.0080 | 0.0104 | 81% |
| Fe–Cl | 2.350 | 1 | 0.0030 | 0.0033 | 0.0044 | 0.0059 | 0.0084 | 0.0110 | 80% |
| Fe–Cl | 2.351 | 1 | 0.0030 | 0.0033 | 0.0045 | 0.0060 | 0.0085 | 0.0111 | 80% |
| Fe–Cl | 2.351 | 1 | 0.0031 | 0.0034 | 0.0047 | 0.0063 | 0.0089 | 0.0117 | 79% |
| Fe–Cl | 2.353 | 1 | 0.0031 | 0.0034 | 0.0047 | 0.0063 | 0.0090 | 0.0117 | 79% |
| Fe–Cl | 2.397 | 1 | 0.0034 | 0.0039 | 0.0055 | 0.0075 | 0.0107 | 0.0141 | 75% |
| Fe–Cl | 2.397 | 1 | 0.0034 | 0.0038 | 0.0055 | 0.0075 | 0.0107 | 0.0141 | 75% |
| Fe–Cl | 2.400 | 1 | 0.0034 | 0.0039 | 0.0056 | 0.0076 | 0.0109 | 0.0143 | 75% |
| Fe–Cl | 2.401 | 1 | 0.0034 | 0.0039 | 0.0056 | 0.0077 | 0.0110 | 0.0145 | 75% |
| Fe–Cl | 2.403 | 1 | 0.0035 | 0.0040 | 0.0058 | 0.0080 | 0.0115 | 0.0151 | 76% |
| Fe–Cl | 2.406 | 1 | 0.0035 | 0.0041 | 0.0059 | 0.0082 | 0.0118 | 0.0154 | 75% |
| Fe–Cl | 2.414 | 1 | 0.0036 | 0.0043 | 0.0063 | 0.0087 | 0.0126 | 0.0165 | 74% |
| Fe–Cl | 2.415 | 1 | 0.0036 | 0.0043 | 0.0063 | 0.0087 | 0.0125 | 0.0164 | 74% |
| Fe–Cl | 2.468 | 1 | 0.0038 | 0.0046 | 0.0068 | 0.0095 | 0.0138 | 0.0181 | 68% |
| Fe–Cl | 2.471 | 1 | 0.0038 | 0.0046 | 0.0069 | 0.0096 | 0.0139 | 0.0182 | 68% |
| Fe–Cl | 2.476 | 1 | 0.0039 | 0.0047 | 0.0071 | 0.0100 | 0.0145 | 0.0191 | 67% |
| Fe–Cl | 2.478 | 1 | 0.0039 | 0.0048 | 0.0072 | 0.0101 | 0.0146 | 0.0193 | 68% |

Where a shell is narrow, a measurement sees its thermal σ² and the static variance of its lengths added together. By kind, and split at any gap of over 0.2 Å, these are:

| Pair | Contacts in the primitive cell | Mean length (Å) | Static variance (Å²) | Thermal σ² at 20 K (Å²) | At 300 K | Range of lengths (Å) | Range of σ² at 300 K |
| --- | --- | --- | --- | --- | --- | --- | --- |
| V–Cl | 24 | 2.377 | 0.0015 | 0.0029 | 0.0055 | 2.326 to 2.440 | 0.0045 to 0.0064 |
| Mn–Cl | 24 | 2.520 | 0.0037 | 0.0038 | 0.0096 | 2.437 to 2.618 | 0.0066 to 0.0140 |
| Fe–Cl | 24 | 2.386 | 0.0022 | 0.0033 | 0.0072 | 2.335 to 2.478 | 0.0054 to 0.0101 |

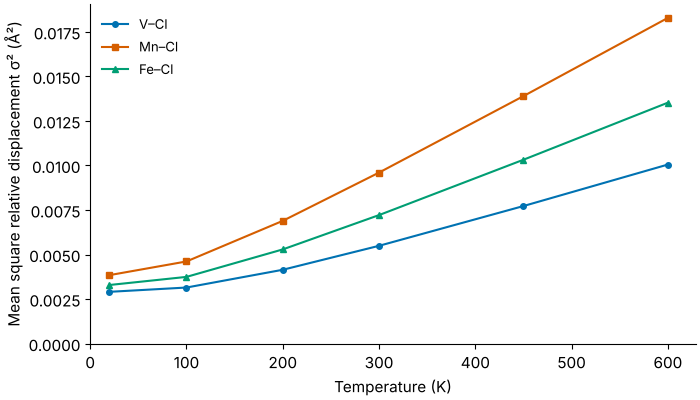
The mean σ² of each kind of near contact in S30. A stiff bond has a small value that rises slowly.

#### Pair distribution

Every pair within 13.5 Å adds a Gaussian of variance σ² at its distance. With ρᵢⱼ(r) the pairs of two elements per Å and per atom, each counted from both of its atoms, ρ the atoms per Å³ and w an element's weight, G(r) = Σ wᵢ·wⱼ·ρᵢⱼ(r)/(⟨w⟩²·r) − 4πr·ρ. Here ρ = 1/22.813. For X-rays w is taken as the atomic number, and for neutrons it is the natural element's scattering length in pymatgen's table. That length is negative for Mn and V, whose pairs with the other elements give negative peaks. At 300 K, in 1/Å²:

| r (Å) | X-rays | neutrons |
| --- | --- | --- |
| 1.20 | −0.66 | −0.66 |
| 1.30 | −0.72 | −0.72 |
| 1.40 | −0.77 | −0.77 |
| 1.50 | −0.83 | −0.83 |
| 1.60 | −0.88 | −0.88 |
| 1.70 | −0.94 | −0.94 |
| 1.80 | −0.99 | −0.99 |
| 1.90 | −1.05 | −1.05 |
| 2.00 | −1.10 | −1.10 |
| 2.10 | −1.14 | −1.14 |
| 2.20 | −0.61 | −0.79 |
| 2.30 | 2.43 | 0.88 |
| 2.40 | 4.29 | 0.85 |
| 2.50 | 2.12 | −1.12 |
| 2.60 | 0.04 | −1.79 |
| 2.70 | −0.99 | −1.71 |
| 2.80 | −1.43 | −1.60 |
| 2.90 | −1.58 | −1.60 |
| 3.00 | −1.60 | −1.55 |
| 3.10 | −1.32 | −0.89 |
| 3.20 | −0.38 | 1.10 |
| 3.30 | 0.94 | 3.66 |
| 3.40 | 2.13 | 5.05 |
| 3.50 | 2.68 | 4.82 |
| 3.60 | 2.20 | 3.99 |
| 3.70 | 1.23 | 2.97 |
| 3.80 | 0.11 | 1.48 |
| 3.90 | −0.95 | −0.11 |
| 4.00 | −1.48 | −1.25 |
| 4.10 | −1.30 | −1.79 |
| 4.20 | −0.62 | −1.93 |
| 4.30 | −0.08 | −1.91 |
| 4.40 | −0.18 | −1.86 |
| 4.50 | −0.72 | −1.80 |
| 4.60 | −1.07 | −1.46 |
| 4.70 | −0.95 | −0.76 |
| 4.80 | −0.82 | −0.46 |
| 4.90 | −0.89 | −0.48 |
| 5.00 | −1.05 | −0.35 |
| 5.10 | −1.29 | −0.44 |
| 5.20 | −1.40 | −0.88 |
| 5.30 | −1.03 | −1.37 |
| 5.40 | −0.26 | −1.69 |
| 5.50 | 0.53 | −1.69 |
| 5.60 | 1.18 | −1.36 |
| 5.70 | 1.56 | −0.77 |
| 5.80 | 1.62 | 0.25 |
| 5.90 | 1.80 | 1.92 |
| 6.00 | 2.30 | 3.87 |
| 6.10 | 2.47 | 4.97 |
| 6.20 | 1.73 | 4.35 |
| 6.30 | 0.24 | 2.32 |
| 6.40 | −1.19 | 0.20 |
| 6.50 | −1.85 | −0.95 |
| 6.60 | −1.64 | −0.95 |
| 6.70 | −0.97 | −0.34 |
| 6.80 | −0.35 | 0.18 |
| 6.90 | −0.04 | 0.26 |
| 7.00 | 0.06 | 0.04 |
| 7.10 | 0.14 | −0.33 |
| 7.20 | 0.27 | −0.77 |
| 7.30 | 0.38 | −1.21 |
| 7.40 | 0.42 | −1.57 |
| 7.50 | 0.36 | −1.66 |
| 7.60 | 0.17 | −1.33 |
| 7.70 | −0.10 | −0.62 |
| 7.80 | −0.28 | 0.24 |
| 7.90 | −0.26 | 0.83 |
| 8.00 | −0.12 | 0.83 |

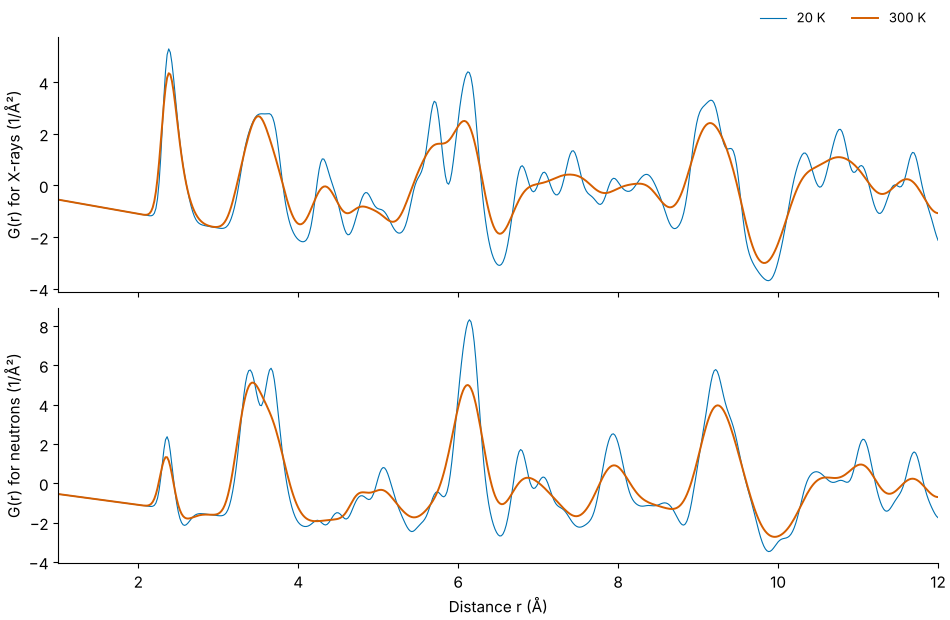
The reduced pair distribution function of S30 at 20 and 300 K, weighted for X-rays and for neutrons. The peaks' widths come from harmonic vibration alone, with no instrument's blur.

#### Kinetic energies and isotopes

An atom's kinetic energy K is half of its share of every mode's energy, and its mean force constant is its mass times its mean square angular frequency. K exceeds the classical 3kT/2 by an amount that, when hot, goes as the force constant over the mass, so among one element's sites the stiffest draws the heavy isotopes most. Modes too soft to count elsewhere are given their classical energy here. For a nominal isotope one unit heavier than the element's mean mass m, whether or not it has one, ln β = (K/kT − 3/2)/(m + 1), to first order in the mass. For the first site below at 300 K that is (41.886/25.852 − 1.5)/(35.45 + 1) = 3.30×10⁻³. Between two phases at equilibrium the difference of their 1000 ln β is the vibrational part of the fractionation, per thousand. In the heaviest elements the nucleus's size matters more.

| Element | Atoms | Nearest neighbour (Å) | K at 20 K (meV) | K at 300 K | K at 600 K | Force constant (N/m) | 1000 ln β at 300 K | At 600 K |
| --- | --- | --- | --- | --- | --- | --- | --- | --- |
| Cl | 1 | 2.339 | 17.603 | 41.886 | 79.140 | 90 | 3.30 | 0.84 |
| Cl | 1 | 2.348 | 16.898 | 41.691 | 79.039 | 84 | 3.09 | 0.79 |
| Cl | 1 | 2.329 | 17.278 | 41.868 | 79.132 | 89 | 3.28 | 0.84 |
| Cl | 1 | 2.347 | 17.265 | 41.860 | 79.128 | 89 | 3.27 | 0.83 |
| Cl | 1 | 2.335 | 17.511 | 41.888 | 79.142 | 90 | 3.30 | 0.84 |
| Cl | 1 | 2.371 | 18.128 | 42.116 | 79.260 | 96 | 3.54 | 0.90 |
| Cl | 1 | 2.346 | 17.479 | 41.842 | 79.117 | 88 | 3.25 | 0.83 |
| Cl | 1 | 2.339 | 17.017 | 41.735 | 79.062 | 85 | 3.14 | 0.80 |
| Cl | 1 | 2.351 | 17.792 | 41.973 | 79.186 | 92 | 3.39 | 0.86 |
| Cl | 1 | 2.342 | 17.621 | 41.935 | 79.166 | 91 | 3.35 | 0.85 |
| Cl | 1 | 2.431 | 17.864 | 41.791 | 79.086 | 86 | 3.20 | 0.81 |
| Cl | 1 | 2.439 | 17.754 | 41.754 | 79.067 | 85 | 3.16 | 0.80 |
| Cl | 1 | 2.327 | 18.307 | 42.176 | 79.292 | 98 | 3.61 | 0.92 |
| Cl | 1 | 2.353 | 17.576 | 41.902 | 79.149 | 90 | 3.32 | 0.85 |
| Cl | 1 | 2.471 | 17.491 | 41.630 | 79.002 | 82 | 3.03 | 0.77 |
| Cl | 1 | 2.478 | 17.170 | 41.529 | 78.951 | 79 | 2.92 | 0.74 |
| Cl | 1 | 2.342 | 17.611 | 41.889 | 79.141 | 90 | 3.30 | 0.84 |
| Cl | 1 | 2.342 | 17.072 | 41.746 | 79.067 | 85 | 3.15 | 0.80 |
| Cl | 1 | 2.331 | 17.156 | 41.830 | 79.113 | 88 | 3.24 | 0.83 |
| Cl | 1 | 2.350 | 17.203 | 41.843 | 79.119 | 88 | 3.25 | 0.83 |
| Cl | 1 | 2.337 | 17.365 | 41.853 | 79.124 | 89 | 3.26 | 0.83 |
| Cl | 1 | 2.371 | 18.129 | 42.124 | 79.264 | 97 | 3.55 | 0.91 |
| Cl | 1 | 2.347 | 17.496 | 41.844 | 79.118 | 88 | 3.25 | 0.83 |
| Cl | 1 | 2.335 | 17.084 | 41.750 | 79.070 | 86 | 3.15 | 0.80 |
| Cl | 1 | 2.350 | 17.855 | 42.002 | 79.201 | 93 | 3.42 | 0.87 |
| Cl | 1 | 2.344 | 17.549 | 41.901 | 79.149 | 90 | 3.31 | 0.85 |
| Cl | 1 | 2.433 | 17.987 | 41.825 | 79.104 | 87 | 3.23 | 0.82 |
| Cl | 1 | 2.440 | 17.761 | 41.759 | 79.070 | 86 | 3.16 | 0.80 |
| Cl | 1 | 2.326 | 18.248 | 42.153 | 79.280 | 98 | 3.58 | 0.91 |
| Cl | 1 | 2.351 | 17.721 | 41.937 | 79.167 | 91 | 3.35 | 0.85 |
| Cl | 1 | 2.468 | 17.372 | 41.593 | 78.983 | 81 | 2.99 | 0.76 |
| Cl | 1 | 2.476 | 17.185 | 41.530 | 78.951 | 79 | 2.92 | 0.74 |
| V | 1 | 2.327 | 21.632 | 43.572 | 80.022 | 201 | 3.57 | 0.92 |
| V | 1 | 2.335 | 20.921 | 43.300 | 79.881 | 190 | 3.37 | 0.87 |
| V | 1 | 2.326 | 21.630 | 43.572 | 80.022 | 201 | 3.57 | 0.92 |
| V | 1 | 2.337 | 20.845 | 43.272 | 79.866 | 188 | 3.35 | 0.86 |
| Mn | 1 | 2.439 | 14.321 | 41.000 | 78.685 | 99 | 1.54 | 0.39 |
| Mn | 1 | 2.446 | 14.294 | 40.978 | 78.674 | 98 | 1.52 | 0.39 |
| Mn | 1 | 2.437 | 14.393 | 41.018 | 78.694 | 100 | 1.55 | 0.39 |
| Mn | 1 | 2.448 | 14.229 | 40.962 | 78.666 | 97 | 1.51 | 0.38 |
| Fe | 1 | 2.335 | 17.317 | 41.986 | 79.195 | 146 | 2.18 | 0.56 |
| Fe | 1 | 2.351 | 16.510 | 41.720 | 79.058 | 134 | 2.00 | 0.51 |
| Fe | 1 | 2.339 | 17.302 | 41.980 | 79.192 | 146 | 2.18 | 0.56 |
| Fe | 1 | 2.350 | 16.537 | 41.734 | 79.066 | 135 | 2.01 | 0.51 |

### Limits

As a test, six supercells were drawn from the harmonic phonons' own distribution of displacements, with zero-point motion. This is the rms force that the harmonic constants miss in them, as a share of the whole, at the first of 100, 300 and 600 K where it passes 40%. The test's supercell is smaller than the phonons', and has harmonic constants of its own. A large share need not shift an element's mean frequency much.

| T (K) | All atoms of S30 | Cl | V | Mn | Fe |
| --- | --- | --- | --- | --- | --- |
| 600 | 38% | 37% | 35% | 41% | 41% |

The motion is harmonic, so the peaks are symmetric. These values have no error bar of their own. The potential has no spins, so magnetic order, its heat capacity and its coupling to the lattice are left out. For Mn in S30 41% of the rms force isn't harmonic at 600 K, so that element's motion is rough from there. No separate long-range electric term is added to the phonons, so the splitting of longitudinal from transverse optical modes is missing at Γ and rough near it.

